# Simulated properties of Ga2Sb5F21, polymorph S69

The nominal charges in Ga2Sb5F21 are Ga +3, Sb +3 and F -1. A structure search gave the polymorphs and their orderings their names. “The learned potential” is the interatomic potential of that search. These logs supplement a report on the compound, whose other calculations supply the inputs that aren't derived here.

S69, an ordered state, as relaxed in r²SCAN+rVV10 with no U, in fractional coordinates:
P1; a 4.699, b 9.001, c 21.130, α 102.0, β 91.0, γ 98.8
Ga 0.812 0.057 0.277
Ga 0.266 0.321 0.275
Ga 0.537 0.054 0.761
Ga 0.992 0.319 0.766
Sb 0.561 0.055 0.447
Sb 0.527 0.454 0.114
Sb 0.546 0.545 0.445
Sb 0.027 0.703 0.296
Sb 0.385 0.949 0.120
Sb 0.382 0.003 0.934
Sb 0.294 0.342 0.604
Sb 0.303 0.497 0.936
Sb 0.723 0.689 0.780
Sb 0.017 0.830 0.613
F 0.766 0.956 0.087
F 0.532 0.738 0.419
F 0.264 0.925 0.020
F 0.652 0.980 0.347
F 0.615 0.915 0.206
F 0.097 0.929 0.274
F 0.055 0.221 0.335
F 0.017 0.162 0.216
F 0.531 0.184 0.274
F 0.448 0.388 0.206
F 0.180 0.972 0.410
F 0.555 0.450 0.012
F 0.525 0.234 0.085
F 0.483 0.466 0.343
F 0.943 0.551 0.421
F 0.606 0.248 0.418
F 0.997 0.456 0.276
F 0.426 0.696 0.276
F 0.941 0.654 0.204
F 0.333 0.726 0.095
F 0.113 0.411 0.095
F 0.297 0.868 0.550
F 0.389 0.784 0.906
F 0.757 0.689 0.531
F 0.372 0.976 0.830
F 0.352 0.908 0.690
F 0.815 0.921 0.760
F 0.773 0.214 0.823
F 0.758 0.160 0.704
F 0.263 0.186 0.764
F 0.170 0.408 0.700
F 0.968 0.962 0.916
F 0.251 0.146 0.629
F 0.301 0.188 0.511
F 0.194 0.467 0.834
F 0.682 0.527 0.903
F 0.255 0.274 0.911
F 0.709 0.446 0.762
F 0.130 0.695 0.767
F 0.661 0.643 0.687
F 0.154 0.638 0.610
F 0.885 0.306 0.579
Ga has 6 F at 1.86–1.94 Å; Sb has 4 F at 1.92–2.21 Å.
By those neighbours, the Ga polyhedra share corners and edges with one another and form chains; the Sb polyhedra share corners with one another and form isolated groups. All the bonds between cations and anions together form a three-dimensional network.

A calculation below may use another cell or other axes, or relax the structure again.

## Thermal expansion and heat capacity of polymorph S69

The phonons here are calculated in the learned interatomic potential that was used for the structure search.

A harmonic crystal doesn't expand. A real one does because its frequencies change with strain, so that straining it can lower the phonons' free energy at the cost of some elastic energy. Two routes are taken. The first expands to first order about the static structure, which gives every direction. The second finds the least of the free energy over several volumes, which also gives the bulk modulus against temperature, but it keeps the static shape of the cell at each volume. Neither includes the change of frequency that the phonons' own amplitudes bring.

### Polymorph S69

The structure (P1, 56 atoms) was taken from DFT and relaxed again in the learned potential, since phonons need a structure at rest in the forces that are used. Its volume went from 15.408 to 15.746 Å³ per atom, a change of 2.2%, and the furthest that an atom moved within the cell was 0.308 Å. The conventional cell is then a = 4.733, b = 9.032 and c = 21.359 Å, with α = 102.3°, β = 91.5° and γ = 98.0°.

The force constants come from moving each of the 56 atoms of the primitive cell by ±0.02 Å along three axes, in a supercell of 2408 atoms. On a mesh of 14×8×4 wave vectors, which avoids Γ, the frequencies reach 20.01 THz and average 8.03 THz. As interpolated, the lowest is imaginary, at 0.62i THz, and the 0.11% of the modes that are imaginary or under 0.1 THz are left out of every sum.

The softest interpolated modes were calculated again in supercells that hold their wave vectors, which are given in the conventional cell's reciprocal axes.

| q | Atoms in the supercell | Lowest mode as interpolated (THz) | Calculated directly (THz) |
| --- | --- | --- | --- |
| (−1/6, 0, 1/6) | 336 | 0.65i | 0.42 |
| (0, 0, −1/2) | 112 | 0.50i | 0.21 |

The mesh's modes are spread as follows, per atom of the crystal. Each mode is divided among the elements by their shares of its kinetic energy.

| Frequency (THz) | All | F | Ga | Sb |
| --- | --- | --- | --- | --- |
| 0.00 to 0.67 | 0.0251 | 0.0112 | 0.0016 | 0.0123 |
| 0.67 to 1.33 | 0.1116 | 0.0503 | 0.0062 | 0.0550 |
| 1.33 to 2.00 | 0.2139 | 0.1019 | 0.0098 | 0.1022 |
| 2.00 to 2.67 | 0.2245 | 0.1189 | 0.0089 | 0.0966 |
| 2.67 to 3.33 | 0.1897 | 0.1203 | 0.0094 | 0.0599 |
| 3.33 to 4.00 | 0.1433 | 0.1000 | 0.0095 | 0.0337 |
| 4.00 to 4.67 | 0.1156 | 0.0845 | 0.0098 | 0.0214 |
| 4.67 to 5.34 | 0.1358 | 0.1082 | 0.0123 | 0.0153 |
| 5.34 to 6.00 | 0.1524 | 0.1279 | 0.0121 | 0.0124 |
| 6.00 to 6.67 | 0.1581 | 0.1330 | 0.0142 | 0.0109 |
| 6.67 to 7.34 | 0.1590 | 0.1342 | 0.0120 | 0.0128 |
| 7.34 to 8.00 | 0.1729 | 0.1424 | 0.0159 | 0.0146 |
| 8.00 to 8.67 | 0.1250 | 0.1029 | 0.0117 | 0.0105 |
| 8.67 to 9.34 | 0.1075 | 0.0848 | 0.0087 | 0.0140 |
| 9.34 to 10.00 | 0.0632 | 0.0491 | 0.0082 | 0.0060 |
| 10.00 to 10.67 | 0.0557 | 0.0470 | 0.0066 | 0.0021 |
| 10.67 to 11.34 | 0.0710 | 0.0580 | 0.0111 | 0.0019 |
| 11.34 to 12.00 | 0.0375 | 0.0342 | 0.0025 | 0.0007 |
| 12.00 to 12.67 | 0.0488 | 0.0447 | 0.0035 | 0.0006 |
| 12.67 to 13.34 | 0.0458 | 0.0398 | 0.0055 | 0.0005 |
| 13.34 to 14.01 | 0.0269 | 0.0231 | 0.0035 | 0.0003 |
| 14.01 to 14.67 | 0.0459 | 0.0383 | 0.0071 | 0.0005 |
| 14.67 to 15.34 | 0.0509 | 0.0422 | 0.0079 | 0.0008 |
| 15.34 to 16.01 | 0.0643 | 0.0573 | 0.0054 | 0.0016 |
| 16.01 to 16.67 | 0.0835 | 0.0724 | 0.0043 | 0.0068 |
| 16.67 to 17.34 | 0.0883 | 0.0772 | 0.0009 | 0.0103 |
| 17.34 to 18.01 | 0.0692 | 0.0605 | 0.0016 | 0.0071 |
| 18.01 to 18.67 | 0.0725 | 0.0625 | 0.0008 | 0.0091 |
| 18.67 to 19.34 | 0.0872 | 0.0755 | 0.0009 | 0.0108 |
| 19.34 to 20.01 | 0.0517 | 0.0465 | 0.0019 | 0.0033 |

#### Heat capacity and entropy

With x = hν/kT, a mode adds k·x²eˣ/(eˣ − 1)² to the heat capacity, k[x/(eˣ − 1) − ln(1 − e⁻ˣ)] to the entropy, and hν/2 + kT ln(1 − e⁻ˣ) to the free energy. These are averaged over the mesh, and given per atom. The mean square frequency is 95.21 THz², which corresponds to a Debye temperature of (h/k)·√(5⟨ν²⟩/3) = 605 K.

| T (K) | Free energy (meV) | Energy (meV) | Entropy (k) | Cv (k) | Cv (J/(g K)) |
| --- | --- | --- | --- | --- | --- |
| 0 | 49.82 | 49.82 | 0.0000 | 0.0000 | 0.0000 |
| 30 | 49.66 | 50.17 | 0.1974 | 0.3748 | 0.0761 |
| 40 | 49.43 | 50.57 | 0.3298 | 0.5517 | 0.1120 |
| 50 | 49.09 | 51.11 | 0.4709 | 0.7177 | 0.1456 |
| 75 | 47.68 | 53.07 | 0.8342 | 1.0888 | 0.2209 |
| 100 | 45.50 | 55.76 | 1.1909 | 1.3957 | 0.2832 |
| 125 | 42.56 | 59.05 | 1.5302 | 1.6466 | 0.3341 |
| 150 | 38.92 | 62.82 | 1.8493 | 1.8530 | 0.3760 |
| 200 | 29.68 | 71.52 | 2.4279 | 2.1645 | 0.4392 |
| 250 | 18.10 | 81.33 | 2.9352 | 2.3776 | 0.4825 |
| 300 | 4.47 | 91.91 | 3.3825 | 2.5246 | 0.5123 |
| 350 | −10.98 | 103.03 | 3.7799 | 2.6280 | 0.5333 |
| 400 | −28.05 | 114.52 | 4.1359 | 2.7023 | 0.5484 |
| 450 | −46.57 | 126.28 | 4.4575 | 2.7570 | 0.5595 |
| 500 | −66.42 | 138.26 | 4.7503 | 2.7982 | 0.5679 |
| 600 | −109.63 | 162.63 | 5.2659 | 2.8548 | 0.5793 |
| 700 | −156.96 | 187.40 | 5.7088 | 2.8905 | 0.5866 |
| 800 | −207.86 | 212.42 | 6.0964 | 2.9144 | 0.5914 |
| 900 | −261.91 | 237.61 | 6.4407 | 2.9312 | 0.5948 |
| 1000 | −318.77 | 262.92 | 6.7502 | 2.9433 | 0.5973 |

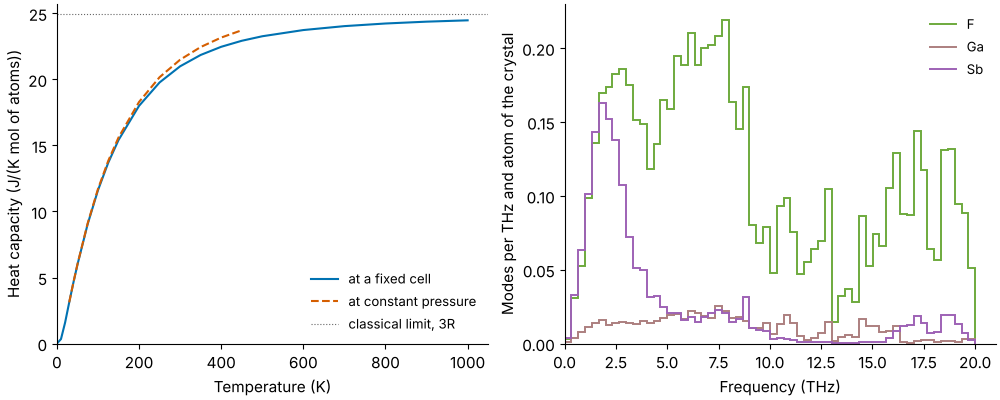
The lattice's heat capacity in S69 (left), and the density of the phonons from which it comes, divided among the elements by their shares of each mode's kinetic energy (right). The curve at constant pressure ends before the strain from warming passes 1.7% in the mean or 3% in one direction.

#### Stiffness

The cell was strained by ±0.6% in each of the six Voigt directions, with shears as engineering strains, and its atoms were relaxed each time. x, y and z are the Cartesian axes in which the conventional cell's unit vectors are a = (1.000, 0.000, 0.000), b = (−0.140, −0.990, 0.000), c = (−0.026, 0.220, −0.975). Stresses are in GPa, and positive in tension.

| Strain | xx | yy | zz | yz | xz | xy | Energy (meV/atom) | Largest shift (Å) |
| --- | --- | --- | --- | --- | --- | --- | --- | --- |
| +xx | 0.209 | 0.083 | 0.028 | −0.003 | 0.001 | 0.022 | 0.062 | 0.029 |
| −xx | −0.222 | −0.085 | −0.028 | 0.003 | −0.001 | −0.022 | 0.066 | 0.029 |
| +yy | 0.082 | 0.362 | −0.003 | 0.006 | 0.000 | 0.060 | 0.110 | 0.027 |
| −yy | −0.085 | −0.380 | 0.004 | −0.006 | 0.001 | −0.064 | 0.113 | 0.027 |
| +zz | 0.027 | −0.008 | 0.155 | 0.003 | −0.006 | −0.011 | 0.046 | 0.102 |
| −zz | −0.030 | −0.001 | −0.163 | −0.002 | 0.006 | 0.012 | 0.047 | 0.094 |
| +yz | −0.003 | 0.006 | 0.001 | 0.022 | 0.001 | −0.006 | 0.008 | 0.028 |
| −yz | 0.003 | −0.007 | −0.005 | −0.023 | 0.000 | 0.006 | 0.007 | 0.030 |
| +xz | 0.001 | −0.001 | −0.007 | 0.000 | 0.047 | 0.016 | 0.016 | 0.022 |
| −xz | −0.001 | 0.000 | 0.006 | −0.001 | −0.047 | −0.017 | 0.015 | 0.022 |
| +xy | 0.022 | 0.061 | −0.010 | −0.006 | 0.016 | 0.062 | 0.020 | 0.026 |
| −xy | −0.021 | −0.065 | 0.012 | 0.006 | −0.016 | −0.061 | 0.020 | 0.026 |

Each column of the stiffness is the difference between two such stresses over 0.012. So C₁₁ = (0.209 − (−0.222))/0.012 = 36.0 GPa. Making the matrix symmetric and giving it the relaxed structure's symmetry changes no entry by more than 0.1 GPa.

| C (GPa) | xx | yy | zz | yz | xz | xy |
| --- | --- | --- | --- | --- | --- | --- |
| xx | 36.0 | 14.0 | 4.7 | −0.5 | 0.2 | 3.6 |
| yy | 14.0 | 61.9 | −0.6 | 1.1 | −0.1 | 10.4 |
| zz | 4.7 | −0.6 | 26.5 | 0.4 | −1.0 | −1.9 |
| yz | −0.5 | 1.1 | 0.4 | 3.8 | 0.0 | −1.0 |
| xz | 0.2 | −0.1 | −1.0 | 0.0 | 7.8 | 2.8 |
| xy | 3.6 | 10.4 | −1.9 | −1.0 | 2.8 | 10.2 |

Its least eigenvalue is 3.3 GPa, so it resists every strain. Its inverse is the compliance S, and one over the sum of S's upper left nine entries is the static bulk modulus under even pressure, 14.5 GPa.

#### Grüneisen parameters

The force constants were calculated again in each of the twelve strained cells. A mode with eigenvector e and angular frequency ω then has γᵢ = −⟨e|∂D/∂εᵢ|e⟩/(2ω²) = −∂ln ω/∂εᵢ, where D is the dynamical matrix, and its volume parameter is the mean of γ along x, y and z. The optical modes at Γ are these. Modes within 0.005 THz share their mean. No separate long-range electric term is added to the phonons, so the splitting of longitudinal from transverse optical modes is missing at Γ and rough near it.

| Mode | THz | Mostly | γ xx | γ yy | γ zz | γ volume |
| --- | --- | --- | --- | --- | --- | --- |
| 4 | 0.49 | Sb 42% | 1.31 | 3.95 | 8.48 | 4.58 |
| 5 | 0.56 | Sb 43% | 1.94 | 2.79 | 2.61 | 2.45 |
| 6 | 0.69 | Sb 59% | 1.30 | 2.05 | 4.79 | 2.71 |
| 7 | 0.76 | Sb 60% | 0.90 | 0.92 | 0.50 | 0.77 |
| 8 | 0.90 | F 47% | 0.09 | 2.74 | 6.31 | 3.04 |
| 9 | 1.01 | Sb 47% | 1.41 | 1.53 | −0.47 | 0.82 |
| 10 | 1.21 | Sb 50% | 0.87 | 1.56 | −0.19 | 0.75 |
| 11 | 1.26 | Sb 51% | 0.75 | 2.79 | 2.72 | 2.08 |
| 12 | 1.33 | Sb 56% | −0.13 | 2.39 | 1.11 | 1.12 |
| 13 | 1.43 | Sb 60% | 0.09 | 1.48 | 0.76 | 0.78 |
| 14 | 1.49 | Sb 59% | −0.23 | 1.07 | 0.39 | 0.41 |
| 15 | 1.56 | Sb 60% | 0.56 | 1.47 | 1.38 | 1.13 |
| 16 | 1.59 | Sb 52% | 0.98 | 1.86 | 1.13 | 1.32 |
| 17 | 1.66 | Sb 54% | 0.55 | 1.97 | 0.02 | 0.85 |
| 18 | 1.75 | F 51% | 0.34 | 1.44 | 0.18 | 0.65 |
| 19 | 1.78 | Sb 65% | 1.59 | 0.35 | 1.58 | 1.17 |
| 20 | 1.86 | F 48% | 1.10 | 1.22 | 1.26 | 1.19 |
| 21 | 1.90 | F 50% | 0.51 | 1.66 | 0.90 | 1.02 |
| 22 | 1.95 | F 56% | 0.98 | 1.34 | 1.65 | 1.32 |
| 23 | 2.01 | F 62% | 1.10 | 1.79 | 0.78 | 1.23 |
| 24 | 2.12 | F 52% | 0.62 | 1.32 | 0.68 | 0.87 |
| 25 | 2.14 | F 65% | 1.97 | 1.79 | 2.24 | 2.00 |
| 26 | 2.20 | F 51% | 0.33 | 1.15 | 0.53 | 0.67 |
| 27 | 2.24 | F 58% | 1.03 | 0.68 | 1.00 | 0.90 |
| 28 | 2.32 | F 65% | 1.79 | 1.40 | 2.34 | 1.84 |
| 29 | 2.32 | F 52% | 1.32 | 1.46 | 2.48 | 1.76 |
| 30 | 2.33 | F 66% | 1.32 | 1.46 | 2.48 | 1.76 |
| 31 | 2.39 | F 55% | 1.26 | 1.64 | 2.28 | 1.73 |
| 32 | 2.48 | F 53% | 1.25 | 2.16 | 0.19 | 1.20 |
| 33 | 2.60 | F 57% | 1.45 | 1.52 | 0.20 | 1.06 |
| 34 | 2.65 | F 63% | 1.70 | 1.20 | 0.84 | 1.25 |
| 35 | 2.69 | F 65% | 0.68 | 2.33 | 0.50 | 1.17 |
| 36 | 2.86 | F 60% | 1.68 | 1.82 | 0.56 | 1.36 |
| 37 | 2.88 | F 65% | 0.47 | 2.99 | 1.26 | 1.58 |
| 38 | 3.02 | F 69% | 2.33 | 1.23 | 0.54 | 1.36 |
| 39 | 3.10 | F 69% | 1.52 | 1.40 | 0.64 | 1.19 |
| 40 | 3.14 | F 79% | 1.63 | 1.84 | 0.57 | 1.34 |
| 41 | 3.21 | F 69% | 0.95 | 2.07 | 0.89 | 1.30 |
| 42 | 3.26 | F 74% | 1.34 | 1.32 | 1.63 | 1.43 |
| 43 | 3.38 | F 78% | 1.28 | 1.95 | 1.94 | 1.72 |
| 44 | 3.42 | F 76% | 0.40 | 0.91 | 0.80 | 0.70 |
| 45 | 3.46 | F 80% | 1.77 | 1.09 | 0.62 | 1.16 |
| 46 | 3.66 | F 77% | 1.22 | 1.04 | 0.62 | 0.96 |
| 47 | 3.69 | F 84% | 1.15 | 0.97 | 0.09 | 0.74 |
| 48 | 3.78 | F 68% | 1.12 | 1.33 | 0.54 | 0.99 |
| 49 | 3.81 | F 80% | 1.51 | 2.19 | −0.54 | 1.05 |
| 50 | 3.92 | F 73% | 1.53 | 2.41 | −0.72 | 1.07 |
| 51 | 3.98 | F 69% | 0.19 | 1.28 | 0.71 | 0.73 |
| 52 | 4.04 | F 69% | 0.69 | 2.12 | 0.22 | 1.01 |
| 53 | 4.19 | F 81% | 0.69 | 1.34 | 1.17 | 1.07 |
| 54 | 4.25 | F 75% | 0.87 | 1.30 | 0.84 | 1.00 |
| 55 | 4.31 | F 69% | 0.69 | 1.37 | 0.00 | 0.69 |
| 56 | 4.42 | F 68% | 0.52 | 1.65 | 0.11 | 0.76 |
| 57 | 4.50 | F 70% | 0.48 | 1.05 | 0.80 | 0.78 |
| 58 | 4.59 | F 77% | 0.78 | 1.05 | 0.50 | 0.77 |
| 59 | 4.67 | F 74% | 0.52 | 0.67 | 0.88 | 0.69 |
| 60 | 4.78 | F 83% | 0.49 | 0.82 | −0.08 | 0.41 |
| 61 | 4.95 | F 74% | 0.53 | 1.27 | 0.15 | 0.65 |
| 62 | 5.05 | F 82% | 0.38 | 1.28 | 0.89 | 0.85 |
| 63 | 5.14 | F 86% | 0.74 | 0.59 | 0.67 | 0.67 |
| 64 | 5.21 | F 79% | 0.25 | 0.97 | 0.07 | 0.43 |
| 65 | 5.31 | F 83% | 0.22 | 0.68 | 0.34 | 0.41 |
| 66 | 5.41 | F 84% | 0.62 | 0.45 | 1.07 | 0.71 |
| 67 | 5.55 | F 84% | 0.25 | 0.75 | 0.41 | 0.47 |
| 68 | 5.58 | F 82% | 0.38 | 0.75 | 0.90 | 0.68 |
| 69 | 5.63 | F 81% | 0.29 | 0.49 | 0.45 | 0.41 |
| 70 | 5.74 | F 91% | 0.27 | 0.34 | −0.04 | 0.19 |
| 71 | 5.77 | F 89% | 0.24 | 0.64 | 0.50 | 0.46 |
| 72 | 5.82 | F 91% | 0.33 | 0.70 | 0.27 | 0.43 |
| 73 | 6.00 | F 85% | 0.73 | 0.83 | 0.47 | 0.67 |
| 74 | 6.07 | F 84% | 0.45 | 0.79 | 0.49 | 0.58 |
| 75 | 6.10 | F 80% | 0.76 | 1.14 | 0.30 | 0.73 |
| 76 | 6.20 | F 76% | 0.47 | 0.53 | 0.13 | 0.38 |
| 77 | 6.27 | F 90% | 0.80 | 1.01 | 0.57 | 0.80 |
| 78 | 6.32 | F 76% | 0.45 | 0.76 | −0.24 | 0.32 |
| 79 | 6.47 | F 90% | 0.39 | 0.46 | 0.83 | 0.56 |
| 80 | 6.55 | F 82% | 0.22 | 0.51 | 0.62 | 0.45 |
| 81 | 6.60 | F 85% | 0.69 | 0.69 | 0.42 | 0.60 |
| 82 | 6.68 | F 86% | 0.69 | 0.51 | 0.75 | 0.65 |
| 83 | 6.80 | F 90% | 0.58 | 0.25 | 0.77 | 0.53 |
| 84 | 6.86 | F 87% | 0.59 | 0.42 | 0.87 | 0.63 |
| 85 | 6.87 | F 85% | 0.26 | 0.40 | 0.25 | 0.30 |
| 86 | 6.97 | F 81% | 0.46 | 0.36 | 0.50 | 0.44 |
| 87 | 7.00 | F 85% | 0.35 | 0.64 | 0.60 | 0.53 |
| 88 | 7.03 | F 87% | 0.60 | 0.30 | 1.07 | 0.66 |
| 89 | 7.10 | F 85% | 0.45 | 0.49 | 0.30 | 0.42 |
| 90 | 7.14 | F 86% | 0.30 | 0.31 | 0.51 | 0.37 |
| 91 | 7.28 | F 84% | 0.38 | 0.30 | 0.82 | 0.50 |
| 92 | 7.32 | F 84% | 0.28 | 0.46 | 0.10 | 0.28 |
| 93 | 7.40 | F 78% | 0.41 | 0.39 | 0.68 | 0.49 |
| 94 | 7.47 | F 78% | 0.28 | 0.40 | 0.49 | 0.39 |
| 95 | 7.54 | F 80% | 0.21 | 0.25 | 0.57 | 0.34 |
| 96 | 7.60 | F 83% | 0.21 | 0.08 | 0.53 | 0.27 |
| 97 | 7.69 | F 81% | 0.18 | 0.14 | 0.48 | 0.26 |
| 98 | 7.77 | F 81% | 0.08 | 0.39 | 0.28 | 0.25 |
| 99 | 7.78 | F 77% | 0.34 | 0.12 | 0.94 | 0.47 |
| 100 | 7.84 | F 80% | 0.26 | 0.38 | 0.64 | 0.43 |
| 101 | 7.95 | F 77% | 0.26 | 0.24 | 0.69 | 0.40 |
| 102 | 8.03 | F 85% | 0.22 | 0.33 | 0.63 | 0.39 |
| 103 | 8.14 | F 81% | 0.27 | 0.53 | 0.71 | 0.51 |
| 104 | 8.21 | F 79% | 0.24 | 0.43 | 0.65 | 0.44 |
| 105 | 8.28 | F 86% | 0.33 | 0.33 | 0.02 | 0.23 |
| 106 | 8.38 | F 73% | 0.32 | 0.45 | 0.38 | 0.38 |
| 107 | 8.45 | F 67% | 0.37 | 0.38 | 0.19 | 0.32 |
| 108 | 8.65 | F 81% | 0.34 | 0.49 | 0.77 | 0.53 |
| 109 | 8.78 | F 78% | 0.16 | 0.31 | 1.22 | 0.56 |
| 110 | 8.86 | F 76% | 0.21 | 0.22 | 0.85 | 0.43 |
| 111 | 8.92 | F 83% | 0.20 | 0.66 | 1.27 | 0.71 |
| 112 | 9.00 | F 67% | 0.34 | 0.28 | 0.44 | 0.35 |
| 113 | 9.12 | F 66% | 0.32 | 0.55 | 0.26 | 0.38 |
| 114 | 9.39 | F 84% | 0.12 | 0.41 | 1.18 | 0.57 |
| 115 | 9.51 | F 69% | 0.29 | 0.79 | 0.32 | 0.47 |
| 116 | 9.74 | F 77% | 0.65 | 1.08 | 0.36 | 0.70 |
| 117 | 9.83 | F 80% | 0.61 | 1.45 | 0.49 | 0.85 |
| 118 | 9.93 | F 81% | 0.37 | 1.01 | 0.54 | 0.64 |
| 119 | 10.27 | F 87% | 0.58 | 1.05 | 0.66 | 0.76 |
| 120 | 10.37 | F 89% | 0.58 | 1.03 | 0.79 | 0.80 |
| 121 | 10.52 | F 80% | 0.65 | 0.99 | 0.43 | 0.69 |
| 122 | 10.61 | F 78% | 0.59 | 0.77 | 0.46 | 0.61 |
| 123 | 10.91 | F 84% | 0.36 | 0.61 | 0.63 | 0.54 |
| 124 | 10.96 | F 82% | 0.46 | 0.70 | 0.81 | 0.66 |
| 125 | 11.52 | F 97% | 0.48 | 0.23 | 1.13 | 0.61 |
| 126 | 11.69 | F 91% | 0.80 | 1.08 | 0.08 | 0.65 |
| 127 | 11.83 | F 91% | 0.87 | 1.22 | 0.01 | 0.70 |
| 128 | 12.07 | F 93% | 0.40 | 0.36 | 0.23 | 0.33 |
| 129 | 12.27 | F 96% | 0.52 | 0.46 | 0.42 | 0.46 |
| 130 | 12.69 | F 89% | 0.26 | 0.32 | 0.35 | 0.31 |
| 131 | 12.78 | F 84% | 0.24 | 0.25 | 0.31 | 0.27 |
| 132 | 13.91 | F 88% | 0.36 | 0.65 | −0.10 | 0.31 |
| 133 | 14.15 | F 87% | 0.26 | 0.52 | 0.07 | 0.28 |
| 134 | 14.22 | F 89% | 0.09 | 0.16 | 0.11 | 0.12 |
| 135 | 14.48 | F 89% | 0.20 | 0.53 | 0.19 | 0.30 |
| 136 | 14.55 | F 84% | 0.15 | 0.69 | 0.31 | 0.38 |
| 137 | 15.15 | F 86% | 0.16 | 0.30 | 0.22 | 0.23 |
| 138 | 15.23 | F 86% | 0.15 | 0.23 | 0.25 | 0.21 |
| 139 | 15.59 | F 85% | −0.11 | −0.37 | 0.28 | −0.07 |
| 140 | 15.71 | F 89% | 0.24 | 0.23 | 0.23 | 0.24 |
| 141 | 15.74 | F 89% | 0.10 | 0.15 | 0.18 | 0.15 |
| 142 | 15.78 | F 85% | −0.09 | −0.33 | 0.28 | −0.04 |
| 143 | 15.85 | F 92% | 0.53 | 0.56 | 0.15 | 0.41 |
| 144 | 15.90 | F 87% | −0.20 | −0.38 | 0.43 | −0.05 |
| 145 | 15.93 | F 87% | −0.19 | −0.05 | 0.24 | 0.00 |
| 146 | 16.02 | F 89% | 0.03 | 0.28 | 0.21 | 0.17 |
| 147 | 16.14 | F 81% | −0.20 | 0.01 | 0.06 | −0.04 |
| 148 | 16.42 | F 86% | −0.52 | −0.06 | −0.05 | −0.21 |
| 149 | 16.55 | F 87% | −1.28 | −0.02 | −0.11 | −0.47 |
| 150 | 16.65 | F 86% | −1.24 | 0.03 | −0.04 | −0.42 |
| 151 | 16.68 | F 87% | −0.61 | −0.21 | 0.15 | −0.23 |
| 152 | 16.85 | F 87% | −0.43 | −0.20 | 0.03 | −0.20 |
| 153 | 16.91 | F 87% | −0.44 | −0.25 | −0.09 | −0.26 |
| 154 | 17.01 | F 86% | −0.36 | −0.23 | 0.03 | −0.19 |
| 155 | 17.39 | F 87% | −0.31 | −0.16 | 0.01 | −0.15 |
| 156 | 17.63 | F 87% | −0.06 | 0.05 | 0.01 | 0.00 |
| 157 | 17.80 | F 88% | −0.28 | 0.01 | 0.12 | −0.05 |
| 158 | 17.99 | F 88% | −0.21 | −0.11 | 0.15 | −0.06 |
| 159 | 18.19 | F 86% | −0.19 | −0.18 | 0.08 | −0.10 |
| 160 | 18.26 | F 86% | −0.18 | −0.20 | −0.01 | −0.13 |
| 161 | 18.45 | F 86% | −0.03 | −0.05 | −0.02 | −0.03 |
| 162 | 18.67 | F 86% | −0.05 | −0.08 | 0.06 | −0.02 |
| 163 | 18.75 | F 86% | 0.00 | −0.12 | 0.04 | −0.03 |
| 164 | 18.92 | F 85% | −0.01 | −0.24 | −0.17 | −0.14 |
| 165 | 19.24 | F 86% | 0.07 | −0.11 | 0.22 | 0.06 |
| 166 | 19.46 | F 95% | 0.99 | 0.82 | 0.02 | 0.61 |
| 167 | 19.51 | F 95% | 1.09 | 0.90 | −0.01 | 0.66 |
| 168 | 19.60 | F 85% | 0.12 | −0.09 | 0.11 | 0.05 |

Over the whole mesh, with the branches numbered by frequency at each wave vector:

| Branch | Range (THz) | Mean γ | Its standard deviation | Heat capacity at 300 K (k) | Mostly |
| --- | --- | --- | --- | --- | --- |
| 1 | 0.62i to 0.72 | 1.88 | 2.38 | 0.834 | Sb 48% |
| 2 | 0.24i to 1.04 | 1.76 | 1.02 | 0.981 | Sb 50% |
| 3 | 0.13 to 1.13 | 1.48 | 1.05 | 0.998 | Sb 47% |
| 4 | 0.41 to 1.25 | 1.57 | 0.47 | 0.998 | Sb 49% |
| 5 | 0.49 to 1.38 | 1.43 | 0.58 | 0.998 | Sb 49% |
| 6 | 0.70 to 1.43 | 1.42 | 0.44 | 0.997 | Sb 50% |
| 7 | 0.77 to 1.48 | 1.58 | 0.40 | 0.997 | Sb 49% |
| 8 | 0.91 to 1.54 | 1.61 | 0.44 | 0.996 | Sb 49% |
| 9 | 1.00 to 1.59 | 1.55 | 0.47 | 0.996 | Sb 48% |
| 10 | 1.11 to 1.63 | 1.48 | 0.39 | 0.996 | F 48% |
| 11 | 1.22 to 1.69 | 1.50 | 0.34 | 0.995 | Sb 48% |
| 12 | 1.29 to 1.73 | 1.42 | 0.29 | 0.995 | Sb 48% |
| 13 | 1.37 to 1.79 | 1.34 | 0.34 | 0.994 | Sb 49% |
| 14 | 1.46 to 1.83 | 1.38 | 0.34 | 0.994 | Sb 48% |
| 15 | 1.51 to 1.88 | 1.32 | 0.36 | 0.994 | Sb 49% |
| 16 | 1.57 to 1.94 | 1.35 | 0.36 | 0.993 | Sb 49% |
| 17 | 1.64 to 1.98 | 1.35 | 0.37 | 0.993 | F 48% |
| 18 | 1.71 to 2.03 | 1.28 | 0.30 | 0.993 | F 48% |
| 19 | 1.75 to 2.08 | 1.33 | 0.29 | 0.992 | F 48% |
| 20 | 1.79 to 2.12 | 1.31 | 0.31 | 0.992 | F 48% |
| 21 | 1.83 to 2.16 | 1.34 | 0.28 | 0.991 | F 50% |
| 22 | 1.92 to 2.19 | 1.32 | 0.27 | 0.991 | F 50% |
| 23 | 1.98 to 2.24 | 1.32 | 0.24 | 0.990 | F 50% |
| 24 | 2.06 to 2.32 | 1.30 | 0.20 | 0.990 | F 52% |
| 25 | 2.14 to 2.37 | 1.29 | 0.21 | 0.989 | F 52% |
| 26 | 2.17 to 2.40 | 1.29 | 0.20 | 0.989 | F 51% |
| 27 | 2.24 to 2.45 | 1.40 | 0.25 | 0.988 | F 53% |
| 28 | 2.30 to 2.48 | 1.33 | 0.21 | 0.988 | F 54% |
| 29 | 2.33 to 2.53 | 1.34 | 0.17 | 0.987 | F 54% |
| 30 | 2.35 to 2.58 | 1.33 | 0.16 | 0.987 | F 55% |
| 31 | 2.41 to 2.65 | 1.34 | 0.15 | 0.986 | F 56% |
| 32 | 2.48 to 2.71 | 1.29 | 0.17 | 0.986 | F 55% |
| 33 | 2.57 to 2.76 | 1.24 | 0.17 | 0.985 | F 56% |
| 34 | 2.64 to 2.82 | 1.29 | 0.15 | 0.984 | F 58% |
| 35 | 2.70 to 2.90 | 1.28 | 0.16 | 0.984 | F 59% |
| 36 | 2.78 to 2.95 | 1.29 | 0.19 | 0.983 | F 61% |
| 37 | 2.82 to 3.00 | 1.30 | 0.20 | 0.982 | F 62% |
| 38 | 2.88 to 3.03 | 1.27 | 0.20 | 0.981 | F 65% |
| 39 | 2.93 to 3.10 | 1.34 | 0.16 | 0.981 | F 66% |
| 40 | 3.00 to 3.18 | 1.27 | 0.23 | 0.980 | F 67% |
| 41 | 3.06 to 3.27 | 1.17 | 0.24 | 0.979 | F 68% |
| 42 | 3.10 to 3.33 | 1.20 | 0.21 | 0.978 | F 68% |
| 43 | 3.20 to 3.42 | 1.14 | 0.21 | 0.977 | F 70% |
| 44 | 3.25 to 3.46 | 1.10 | 0.19 | 0.976 | F 70% |
| 45 | 3.31 to 3.56 | 1.02 | 0.23 | 0.975 | F 70% |
| 46 | 3.41 to 3.67 | 1.01 | 0.20 | 0.974 | F 70% |
| 47 | 3.48 to 3.73 | 1.01 | 0.18 | 0.973 | F 70% |
| 48 | 3.59 to 3.79 | 0.99 | 0.14 | 0.971 | F 69% |
| 49 | 3.66 to 3.85 | 0.92 | 0.14 | 0.970 | F 70% |
| 50 | 3.74 to 3.92 | 0.86 | 0.14 | 0.969 | F 68% |
| 51 | 3.82 to 4.06 | 0.80 | 0.15 | 0.967 | F 70% |
| 52 | 3.93 to 4.12 | 0.75 | 0.16 | 0.966 | F 70% |
| 53 | 4.02 to 4.25 | 0.80 | 0.15 | 0.964 | F 71% |
| 54 | 4.09 to 4.44 | 0.74 | 0.10 | 0.962 | F 74% |
| 55 | 4.17 to 4.56 | 0.69 | 0.12 | 0.960 | F 73% |
| 56 | 4.34 to 4.66 | 0.74 | 0.15 | 0.958 | F 74% |
| 57 | 4.44 to 4.74 | 0.70 | 0.14 | 0.956 | F 75% |
| 58 | 4.55 to 4.81 | 0.65 | 0.12 | 0.955 | F 77% |
| 59 | 4.62 to 4.88 | 0.52 | 0.13 | 0.953 | F 79% |
| 60 | 4.76 to 4.96 | 0.46 | 0.10 | 0.952 | F 81% |
| 61 | 4.82 to 5.02 | 0.50 | 0.10 | 0.950 | F 80% |
| 62 | 4.88 to 5.10 | 0.56 | 0.13 | 0.948 | F 80% |
| 63 | 5.03 to 5.20 | 0.56 | 0.09 | 0.946 | F 81% |
| 64 | 5.10 to 5.34 | 0.56 | 0.15 | 0.944 | F 80% |
| 65 | 5.19 to 5.41 | 0.54 | 0.12 | 0.943 | F 79% |
| 66 | 5.28 to 5.46 | 0.51 | 0.10 | 0.941 | F 81% |
| 67 | 5.38 to 5.57 | 0.48 | 0.11 | 0.939 | F 82% |
| 68 | 5.44 to 5.63 | 0.51 | 0.10 | 0.937 | F 83% |
| 69 | 5.50 to 5.73 | 0.52 | 0.13 | 0.936 | F 83% |
| 70 | 5.60 to 5.78 | 0.47 | 0.13 | 0.934 | F 85% |
| 71 | 5.66 to 5.89 | 0.51 | 0.10 | 0.933 | F 85% |
| 72 | 5.73 to 5.99 | 0.49 | 0.10 | 0.931 | F 85% |
| 73 | 5.79 to 6.05 | 0.55 | 0.08 | 0.929 | F 85% |
| 74 | 5.90 to 6.11 | 0.53 | 0.11 | 0.927 | F 85% |
| 75 | 5.97 to 6.18 | 0.51 | 0.14 | 0.925 | F 84% |
| 76 | 6.03 to 6.26 | 0.54 | 0.15 | 0.923 | F 83% |
| 77 | 6.09 to 6.32 | 0.54 | 0.10 | 0.922 | F 84% |
| 78 | 6.14 to 6.41 | 0.51 | 0.10 | 0.920 | F 86% |
| 79 | 6.22 to 6.54 | 0.53 | 0.09 | 0.918 | F 86% |
| 80 | 6.31 to 6.63 | 0.52 | 0.11 | 0.916 | F 84% |
| 81 | 6.39 to 6.66 | 0.54 | 0.12 | 0.914 | F 83% |
| 82 | 6.45 to 6.75 | 0.50 | 0.14 | 0.912 | F 84% |
| 83 | 6.51 to 6.84 | 0.55 | 0.10 | 0.910 | F 85% |
| 84 | 6.56 to 6.89 | 0.59 | 0.08 | 0.908 | F 84% |
| 85 | 6.64 to 6.95 | 0.58 | 0.08 | 0.906 | F 85% |
| 86 | 6.74 to 7.01 | 0.54 | 0.10 | 0.905 | F 84% |
| 87 | 6.82 to 7.08 | 0.49 | 0.10 | 0.903 | F 85% |
| 88 | 6.92 to 7.12 | 0.47 | 0.09 | 0.901 | F 85% |
| 89 | 6.94 to 7.20 | 0.42 | 0.10 | 0.899 | F 84% |
| 90 | 7.13 to 7.28 | 0.39 | 0.09 | 0.896 | F 85% |
| 91 | 7.20 to 7.34 | 0.39 | 0.08 | 0.895 | F 83% |
| 92 | 7.27 to 7.42 | 0.40 | 0.06 | 0.893 | F 83% |
| 93 | 7.35 to 7.50 | 0.39 | 0.07 | 0.890 | F 82% |
| 94 | 7.41 to 7.57 | 0.40 | 0.05 | 0.889 | F 82% |
| 95 | 7.47 to 7.65 | 0.38 | 0.05 | 0.887 | F 81% |
| 96 | 7.52 to 7.70 | 0.36 | 0.08 | 0.885 | F 79% |
| 97 | 7.61 to 7.75 | 0.33 | 0.07 | 0.883 | F 83% |
| 98 | 7.70 to 7.82 | 0.38 | 0.06 | 0.881 | F 82% |
| 99 | 7.77 to 7.89 | 0.43 | 0.04 | 0.879 | F 83% |
| 100 | 7.83 to 7.95 | 0.43 | 0.06 | 0.877 | F 84% |
| 101 | 7.89 to 8.04 | 0.43 | 0.07 | 0.875 | F 85% |
| 102 | 7.98 to 8.12 | 0.46 | 0.05 | 0.873 | F 84% |
| 103 | 8.03 to 8.21 | 0.48 | 0.05 | 0.870 | F 84% |
| 104 | 8.12 to 8.29 | 0.47 | 0.08 | 0.868 | F 84% |
| 105 | 8.21 to 8.40 | 0.45 | 0.11 | 0.865 | F 81% |
| 106 | 8.33 to 8.53 | 0.39 | 0.08 | 0.862 | F 81% |
| 107 | 8.43 to 8.60 | 0.35 | 0.09 | 0.859 | F 79% |
| 108 | 8.50 to 8.74 | 0.41 | 0.10 | 0.856 | F 82% |
| 109 | 8.55 to 8.84 | 0.46 | 0.08 | 0.853 | F 80% |
| 110 | 8.72 to 8.90 | 0.48 | 0.04 | 0.850 | F 80% |
| 111 | 8.80 to 8.96 | 0.54 | 0.06 | 0.848 | F 79% |
| 112 | 8.86 to 9.04 | 0.51 | 0.07 | 0.846 | F 78% |
| 113 | 8.89 to 9.32 | 0.56 | 0.09 | 0.841 | F 78% |
| 114 | 9.00 to 9.48 | 0.61 | 0.05 | 0.836 | F 80% |
| 115 | 9.16 to 9.76 | 0.55 | 0.06 | 0.831 | F 75% |
| 116 | 9.37 to 9.82 | 0.53 | 0.08 | 0.826 | F 79% |
| 117 | 9.65 to 10.01 | 0.65 | 0.10 | 0.817 | F 78% |
| 118 | 9.88 to 10.08 | 0.65 | 0.06 | 0.812 | F 78% |
| 119 | 10.19 to 10.45 | 0.66 | 0.06 | 0.801 | F 88% |
| 120 | 10.36 to 10.68 | 0.64 | 0.07 | 0.795 | F 86% |
| 121 | 10.49 to 10.82 | 0.70 | 0.07 | 0.790 | F 85% |
| 122 | 10.57 to 10.98 | 0.65 | 0.06 | 0.785 | F 81% |
| 123 | 10.72 to 11.06 | 0.62 | 0.09 | 0.780 | F 78% |
| 124 | 10.91 to 11.33 | 0.61 | 0.06 | 0.774 | F 83% |
| 125 | 11.08 to 11.67 | 0.64 | 0.07 | 0.767 | F 84% |
| 126 | 11.30 to 11.93 | 0.61 | 0.10 | 0.758 | F 88% |
| 127 | 11.58 to 12.11 | 0.52 | 0.08 | 0.746 | F 94% |
| 128 | 12.03 to 12.42 | 0.45 | 0.08 | 0.734 | F 94% |
| 129 | 12.17 to 12.65 | 0.44 | 0.10 | 0.726 | F 90% |
| 130 | 12.40 to 12.79 | 0.40 | 0.08 | 0.719 | F 89% |
| 131 | 12.68 to 13.17 | 0.36 | 0.09 | 0.714 | F 87% |
| 132 | 12.80 to 13.72 | 0.39 | 0.09 | 0.708 | F 87% |
| 133 | 13.21 to 14.10 | 0.53 | 0.07 | 0.683 | F 87% |
| 134 | 13.45 to 14.29 | 0.45 | 0.08 | 0.675 | F 85% |
| 135 | 14.26 to 14.60 | 0.19 | 0.05 | 0.654 | F 84% |
| 136 | 14.44 to 14.78 | 0.20 | 0.05 | 0.647 | F 83% |
| 137 | 14.53 to 15.14 | 0.13 | 0.04 | 0.640 | F 80% |
| 138 | 14.72 to 15.26 | 0.13 | 0.03 | 0.633 | F 81% |
| 139 | 15.16 to 15.65 | 0.20 | 0.07 | 0.621 | F 86% |
| 140 | 15.26 to 15.70 | 0.18 | 0.07 | 0.617 | F 86% |
| 141 | 15.46 to 15.87 | 0.31 | 0.14 | 0.605 | F 91% |
| 142 | 15.51 to 15.95 | 0.31 | 0.11 | 0.603 | F 91% |
| 143 | 15.80 to 16.10 | 0.11 | 0.09 | 0.595 | F 87% |
| 144 | 15.89 to 16.27 | 0.09 | 0.14 | 0.590 | F 87% |
| 145 | 15.97 to 16.66 | 0.00 | 0.15 | 0.585 | F 87% |
| 146 | 16.01 to 16.84 | −0.04 | 0.16 | 0.581 | F 87% |
| 147 | 16.08 to 16.87 | −0.06 | 0.15 | 0.578 | F 87% |
| 148 | 16.42 to 17.01 | −0.17 | 0.11 | 0.568 | F 87% |
| 149 | 16.60 to 17.20 | −0.17 | 0.15 | 0.560 | F 88% |
| 150 | 16.65 to 17.23 | −0.17 | 0.16 | 0.558 | F 88% |
| 151 | 16.72 to 17.35 | −0.17 | 0.07 | 0.554 | F 87% |
| 152 | 16.86 to 17.41 | −0.19 | 0.06 | 0.551 | F 87% |
| 153 | 16.93 to 17.50 | −0.15 | 0.09 | 0.547 | F 87% |
| 154 | 17.04 to 17.59 | −0.07 | 0.06 | 0.542 | F 87% |
| 155 | 17.40 to 17.81 | −0.07 | 0.11 | 0.535 | F 88% |
| 156 | 17.61 to 17.91 | −0.08 | 0.07 | 0.532 | F 87% |
| 157 | 17.82 to 18.54 | −0.12 | 0.04 | 0.513 | F 87% |
| 158 | 17.99 to 18.67 | −0.11 | 0.03 | 0.510 | F 86% |
| 159 | 18.17 to 18.71 | −0.09 | 0.03 | 0.507 | F 86% |
| 160 | 18.27 to 18.76 | −0.06 | 0.04 | 0.503 | F 86% |
| 161 | 18.45 to 18.92 | −0.04 | 0.04 | 0.498 | F 86% |
| 162 | 18.59 to 19.00 | −0.03 | 0.03 | 0.494 | F 86% |
| 163 | 18.71 to 19.05 | 0.00 | 0.03 | 0.490 | F 87% |
| 164 | 18.90 to 19.24 | 0.02 | 0.05 | 0.486 | F 87% |
| 165 | 19.14 to 19.36 | 0.05 | 0.07 | 0.479 | F 87% |
| 166 | 19.31 to 19.51 | 0.14 | 0.13 | 0.474 | F 88% |
| 167 | 19.51 to 19.80 | 0.46 | 0.08 | 0.466 | F 91% |
| 168 | 19.58 to 20.01 | 0.45 | 0.11 | 0.462 | F 90% |

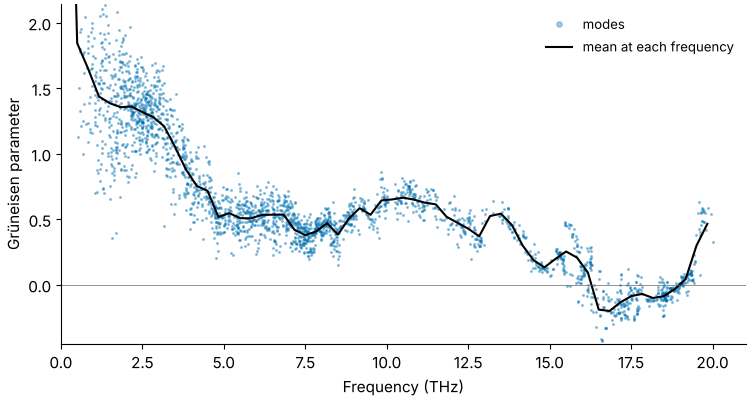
The volume Grüneisen parameters of 2,500 modes of S69 picked at random from the mesh, of which 11 lie outside the plot. A positive one softens as the crystal swells. Modes with a negative one hold 6.5% of the heat capacity at 300 K.

#### Expansion to first order

Warming at a fixed cell builds up a thermal pressure, positive in compression, whose slope with temperature is Σ c·γᵢ/V over the modes, where c is a mode's heat capacity. Letting the cell yield turns that into α = S·Σ c·γ/V. At 300 K, Cv = 2.5246 k per atom and V = 15.746 Å³ per atom, so Cv/V = 2.2136 MPa/K.

| Direction | γ, weighted by heat capacity | Thermal pressure's slope (MPa/K) | α (10⁻⁶/K) |
| --- | --- | --- | --- |
| xx | 0.721 | 1.597 | 28.54 |
| yy | 0.885 | 1.959 | 32.24 |
| zz | 0.609 | 1.348 | 46.18 |
| yz | −0.040 | −0.090 | −43.08 |
| xz | 0.069 | 0.152 | 37.15 |
| xy | 0.064 | 0.142 | −34.65 |

The first three add up to a volume coefficient of 107.0×10⁻⁶/K, and the shears are engineering strains. The tensor's principal values are 12.9, 18.6, 75.4×10⁻⁶/K. Zero-point motion alone swells the static cell by 1.20% in volume. The heat capacity at constant pressure adds T·V·α·C·α, which is 0.0601 k per atom at 300 K.

| T (K) | γ = αBV/Cv | α along a (10⁻⁶/K) | along b | along c | α volume | Volume over the static one (%) | Cp (J/(K mol of atoms)) |
| --- | --- | --- | --- | --- | --- | --- | --- |
| 30 | 1.402 | 10.56 | 7.24 | 16.21 | 31.72 | 1.240 | 3.122 |
| 40 | 1.288 | 14.34 | 10.16 | 21.19 | 42.89 | 1.277 | 4.599 |
| 50 | 1.198 | 17.11 | 12.62 | 25.32 | 51.88 | 1.325 | 5.989 |
| 75 | 1.039 | 21.47 | 17.12 | 33.44 | 68.27 | 1.476 | 9.107 |
| 100 | 0.943 | 23.96 | 20.10 | 39.50 | 79.45 | 1.662 | 11.700 |
| 125 | 0.879 | 25.50 | 22.18 | 44.00 | 87.37 | 1.871 | 13.833 |
| 150 | 0.832 | 26.50 | 23.67 | 47.34 | 93.06 | 2.097 | 15.598 |
| 200 | 0.768 | 27.65 | 25.59 | 51.71 | 100.31 | 2.582 | 18.291 |
| 250 | 0.728 | 28.23 | 26.69 | 54.28 | 104.43 | 3.095 | 20.166 |
| 300 | 0.702 | 28.56 | 27.37 | 55.87 | 106.95 | 3.624 | 21.490 |
| 350 | 0.685 | 28.77 | 27.81 | 56.92 | 108.58 | 4.163 | 22.450 |
| 400 | 0.673 | 28.90 | 28.12 | 57.63 | 109.69 | 4.709 | 23.167 |
| 450 | 0.664 | 29.00 | 28.33 | 58.14 | 110.47 | 5.259 | 23.720 |

Under 30 K the mesh is too coarse for the few modes that count. By 500 K the strain from warming has passed 1.7% in the mean or 3% in one direction, and a theory of first order gives no value.

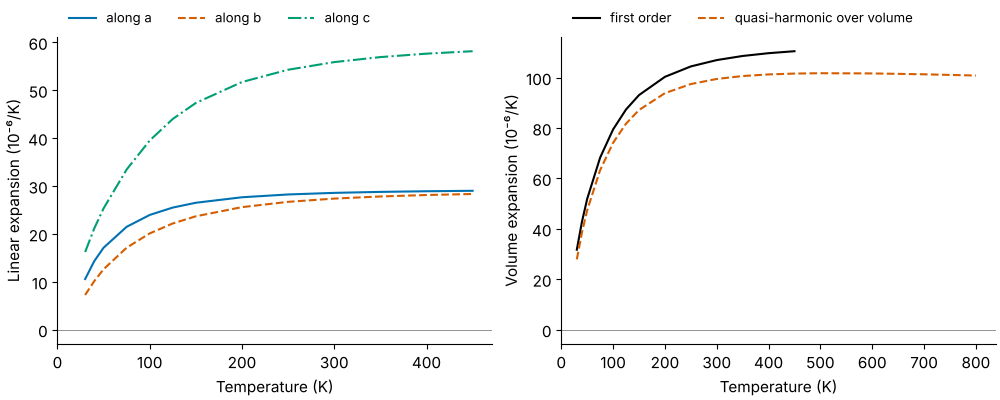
The coefficients of thermal expansion of S69, along the conventional cell's axes to first order (left) and of its volume (right). The first-order curves end before the strain from warming passes 1.7% in the mean or 3% in one direction. The quasi-harmonic curve ends where its least free energy leaves the volumes in the fit, or at 1,000 K.

#### The quasi-harmonic approximation over volume

At each of these volumes the cell's shape and the atoms were relaxed in the static potential, and the phonons were calculated again. Energies are in meV per atom, the static one being measured from the static minimum.

| Change (%) | Volume (Å³/atom) | Static energy | Static pressure (GPa) | Lowest mode (THz) | Mean (THz) | Phonons' free energy at 0 K | 300 K | 600 K | 900 K | In the fit |
| --- | --- | --- | --- | --- | --- | --- | --- | --- | --- | --- |
| −3.5 | 15.195 | 1.00 | 0.619 | 0.61i | 8.133 | 50.46 | 6.34 | −106.07 | −256.63 | yes |
| −2.0 | 15.431 | 0.31 | 0.324 | 0.62i | 8.088 | 50.18 | 5.55 | −107.58 | −258.85 | yes |
| −1.0 | 15.589 | 0.07 | 0.153 | 0.62i | 8.059 | 49.99 | 5.00 | −108.61 | −260.39 | yes |
| 0.0 | 15.746 | 0.00 | 0.000 | 0.62i | 8.030 | 49.82 | 4.47 | −109.63 | −261.90 | yes |
| 1.0 | 15.904 | 0.07 | −0.138 | 0.63i | 8.003 | 49.65 | 3.97 | −110.57 | −263.31 | yes |
| 2.0 | 16.061 | 0.27 | −0.269 | 0.63i | 7.975 | 49.48 | 3.48 | −111.52 | −264.71 | yes |
| 3.5 | 16.297 | 0.81 | −0.467 | 0.63i | 7.934 | 49.22 | 2.77 | −112.85 | −266.67 | yes |
| 5.0 | 16.533 | 1.65 | −0.671 | 0.64i | 7.892 | 48.96 | 2.03 | −114.25 | −268.76 | yes |
| 7.0 | 16.848 | 3.23 | −0.939 | 0.65i | 7.837 | 48.62 | 1.06 | −116.10 | −271.49 | yes |
| 9.5 | 17.242 | 5.95 | −1.270 | 0.67i | 7.771 | 48.21 | −0.14 | −118.39 | −274.91 | yes |

Modes that are imaginary or under 0.1 THz are left out of the sums, and take their entropy with them. So the fit uses the longest run of volumes round the static one in which a real lowest mode keeps a third of its frequency, the share that is left out changes by under 0.05%, the cell relaxed, and the results lie on smooth curves.

The static energy is fitted by a third-order Birch–Murnaghan curve, which gives the calculated pressures within 0.07 GPa, and the phonons' free energy by a parabola, which misses it at 300 K by at most 0.032 meV per atom. Their sum F is least at the equilibrium volume. There B = V·∂²F/∂V², α = (∂s/∂V)/B with s the entropy, and Cp = Cv + T·V·B·α².

| T (K) | Volume (Å³/atom) | B (GPa) | α volume (10⁻⁶/K) | The same to first order | Cp (J/(K mol of atoms)) |
| --- | --- | --- | --- | --- | --- |
| 0 | 15.9580 | 14.7 | 0.0 | 0.0 | 0.000 |
| 50 | 15.9754 | 14.7 | 47.4 | 51.9 | 6.061 |
| 75 | 15.9980 | 14.7 | 63.3 | 68.3 | 9.181 |
| 100 | 16.0256 | 14.7 | 74.1 | 79.4 | 11.772 |
| 125 | 16.0568 | 14.7 | 81.7 | 87.4 | 13.898 |
| 150 | 16.0906 | 14.7 | 87.1 | 93.1 | 15.655 |
| 200 | 16.1638 | 14.7 | 93.8 | 100.3 | 18.325 |
| 250 | 16.2416 | 14.7 | 97.4 | 104.4 | 20.177 |
| 300 | 16.3219 | 14.7 | 99.5 | 107.0 | 21.478 |
| 350 | 16.4038 | 14.7 | 100.6 | 108.6 | 22.414 |
| 400 | 16.4867 | 14.6 | 101.3 | 109.7 | 23.109 |
| 450 | 16.5706 | 14.6 | 101.6 | 110.5 | 23.641 |
| 500 | 16.6551 | 14.6 | 101.7 | none | 24.059 |
| 600 | 16.8255 | 14.5 | 101.7 | none | 24.678 |
| 700 | 16.9969 | 14.5 | 101.3 | none | 25.122 |
| 800 | 17.1699 | 14.4 | 100.8 | none | 25.465 |

By 900 K the least free energy has left the volumes in the fit, and no value is given.

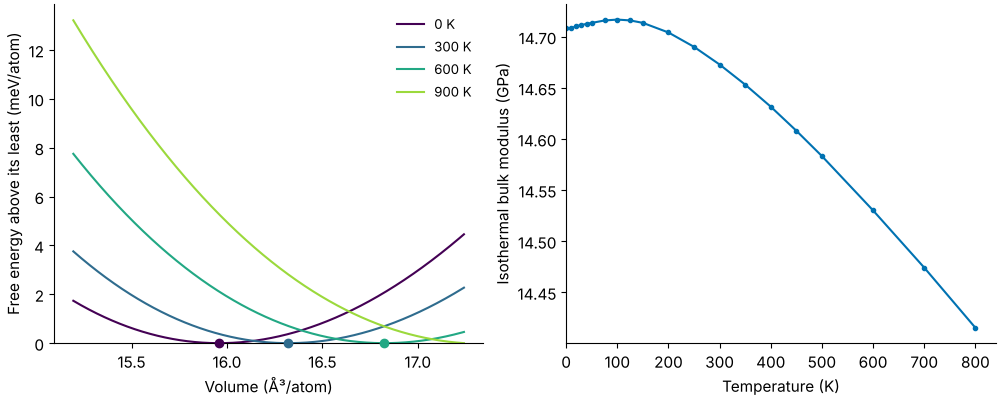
The fitted quasi-harmonic free energy of S69 against volume, each curve measured from its own lowest value, with a dot on each minimum that lies inside the range (left). The bulk modulus is the curvature at the minimum (right).

#### Error bars

The first-order calculation was repeated with a supercell of 1176 atoms, a mesh of 10×6×2 and strains of ±1.0%. Its lowest mode is 0.55i THz. At 300 K the two runs give the following.

| Run | α along a (10⁻⁶/K) | along b | along c | α volume | γ = αBV/Cv | Static B (GPa) | Cp (J/(K mol of atoms)) | Entropy (J/(K mol of atoms)) |
| --- | --- | --- | --- | --- | --- | --- | --- | --- |
| Main | 28.56 | 27.37 | 55.87 | 106.95 | 0.70 | 14.53 | 21.49 | 28.12 |
| Repeated | 28.33 | 27.51 | 59.00 | 105.83 | 0.70 | 14.62 | 21.50 | 28.14 |

The fit over volume was repeated without an outer volume.

| Fit | B (GPa) | α volume (10⁻⁶/K) |
| --- | --- | --- |
| All volumes | 14.67 | 99.47 |
| Without the smallest | 14.50 | 100.43 |
| Without the largest | 14.37 | 100.21 |

| Value | Source | Arithmetic | Change |
| --- | --- | --- | --- |
| Volume expansion, first order (10⁻⁶/K) | supercell, mesh and strain | 105.83 − 106.95 | −1.12 |
| Volume expansion, first order (10⁻⁶/K) | the two theories | 99.47 − 106.95 | −7.48 |
| Volume expansion, quasi-harmonic over volume (10⁻⁶/K) | the two theories | 106.95 − 99.47 | 7.48 |
| Volume expansion, quasi-harmonic over volume (10⁻⁶/K) | the fit's range | 100.43 − 99.47 | 0.96 |
| Grüneisen parameter, αBV/Cv | supercell, mesh and strain | 0.70 − 0.70 | 0.00 |
| Grüneisen parameter, αBV/Cv | the two theories | −7.48 × 0.0066, which is BV/Cv in 10⁶ K | −0.05 |
| Cp (J/(K mol of atoms)) | supercell, mesh and strain | 21.50 − 21.49 | 0.01 |
| Cp (J/(K mol of atoms)) | the expansion's bar | 2 × 7.56/106.95 × 0.50, which is Cp − Cv | 0.07 |
| Vibrational entropy (J/(K mol of atoms)) | supercell, mesh and strain | 28.14 − 28.12 | 0.02 |
| Static bulk modulus (GPa) | supercell, mesh and strain | 14.62 − 14.53 | 0.09 |
| Bulk modulus, quasi-harmonic over volume (GPa) | the fit's range | 14.37 − 14.67 | −0.30 |

A value's bar is the root of the sum of the squares of its changes, and at least one in the last place that is printed.

### The polymorph's values

| At 300 K | Value | Error bar | The bar covers |
| --- | --- | --- | --- |
| Volume expansion, first order (10⁻⁶/K) | 107.0 | ±7.6 | supercell, mesh and strain; the two theories |
| Volume expansion, quasi-harmonic over volume (10⁻⁶/K) | 99.5 | ±7.5 | the two theories; the fit's range |
| Grüneisen parameter, αBV/Cv | 0.70 | ±0.05 | supercell, mesh and strain; the two theories |
| Cp (J/(K mol of atoms)) | 21.49 | ±0.07 | supercell, mesh and strain; the expansion's bar |
| Vibrational entropy (J/(K mol of atoms)) | 28.12 | ±0.02 | supercell, mesh and strain |
| Static bulk modulus (GPa) | 14.5 | ±0.1 | supercell, mesh and strain |
| Bulk modulus, quasi-harmonic over volume (GPa) | 14.7 | ±0.3 | the fit's range |
| Cp (J/(g K)) | 0.525 | ±0.002 | supercell, mesh and strain; the expansion's bar |
| Debye temperature of the hot limit, from the mean square frequency (K) | 605 | not calculated | nothing |

The linear expansion of S69 at 300 K, to first order and in 10⁻⁶/K, is:

| Run | Along a | Along b | Along c | Least principal value | Middle | Greatest |
| --- | --- | --- | --- | --- | --- | --- |
| Main | 28.6 | 27.4 | 55.9 | 12.9 | 18.6 | 75.4 |
| Repeated with other settings | 28.3 | 27.5 | 59.0 | 5.7 | 16.0 | 84.2 |

As a test, six supercells were drawn from the harmonic phonons' own distribution of displacements, with zero-point motion. This is the rms force that the harmonic constants miss in them, as a share of the whole, at the first of 100, 300 and 600 K where it passes 40%. The test's supercell is smaller than the phonons', and has harmonic constants of its own. A large share need not shift an element's mean frequency much.

| T (K) | All atoms of S69 | F | Ga | Sb |
| --- | --- | --- | --- | --- |
| 300 | 38% | 37% | 31% | 42% |
| 600 | 52% | 52% | 41% | 57% |

No bar covers anharmonicity beyond the quasi-harmonic level or the functional's error. For these phonons DFT's structure of S69 was relaxed afresh in the learned potential, which changed it by 2.2% in volume and up to 0.31 Å in an atom's place. The phonons are those of the result, which can differ from the search's structure too. With the force constants interpolated between the supercell's own wave vectors, S69 has imaginary modes down to 0.65i THz, which are left out of any sum that meets them. At q = (−1/6, 0, 1/6) in the conventional cell's reciprocal axes, interpolation gives 0.65i THz, and a supercell that holds that wave vector gives 0.42 THz. So that mode is an artefact of the interpolation. False softness tends to overstate the atoms' thermal motion, and makes other values that hang on the lowest modes less sure. In S69 52% of the rms force at 600 K isn't harmonic, so its values at that temperature and above are rough. For Sb in S69 42% of the rms force isn't harmonic at 300 K, so that element's motion is rough from there. No separate long-range electric term is added to the phonons, so the splitting of longitudinal from transverse optical modes is missing at Γ and rough near it. Values above room temperature assume that the phase survives.

## Inelastic neutron scattering of polymorph S69

The phonons here are calculated in the learned interatomic potential that was used for the structure search.

A neutron that creates a phonon loses that phonon's energy, so the scattering at each momentum transfer Q maps the spectrum. For one mode of angular frequency ω and eigenvector e, the strength is |Σ b·exp(−Q·U·Q/2)·(Q·e)/√m|²·(n + 1)·ħ/(2ω). Σ runs over the primitive cell's N atoms, b is the natural element's coherent scattering length in pymatgen's table, U the atom's mean square displacement, m its mass and n the mode's occupation. The dynamical matrix is taken at Q with the atoms' positions in its phases, so e already holds the phase factor through which the atoms interfere. S(Q, E) is the sum of the strengths in an energy bin, averaged over the directions of Q, and divided by N and by the bin's width. Modes under 0.1 THz are left out.

### Polymorph S69

The phonons are the learned potential's, from a supercell of 2408 atoms. In each of 40 shells of Q, 0.25 1/Å thick, 100 vectors were drawn at random. The table gives S(Q, E) in thousandths of fm² per meV and atom, averaged over ranges of Q in 1/Å. Empty rows are skipped. Below the optical modes the scattering comes from few of the vectors, and is the least sure. Warming fills the low modes, but its thermal factor also weakens every one-phonon line, so the warm spectrum can lie under the cold one at high energies.

| Energy (meV) | 20 K, Q 0 to 2 | 20 K, Q 2 to 4 | 20 K, Q 4 to 6 | 20 K, Q 6 to 8 | 20 K, Q 8 to 10 | 300 K, Q 2 to 10 |
| --- | --- | --- | --- | --- | --- | --- |
| 0.0 to 2.2 | 2.1 | 33.6 | 61.5 | 117.2 | 150.0 | 398.1 |
| 2.2 to 4.3 | 6.6 | 65.3 | 166.4 | 268.2 | 349.3 | 467.6 |
| 4.3 to 6.5 | 5.8 | 65.7 | 162.7 | 275.3 | 354.3 | 359.8 |
| 6.5 to 8.6 | 6.1 | 67.8 | 164.6 | 292.3 | 361.2 | 285.2 |
| 8.6 to 10.8 | 5.2 | 56.0 | 131.6 | 236.1 | 293.5 | 184.3 |
| 10.8 to 12.9 | 4.1 | 46.2 | 108.0 | 190.3 | 239.9 | 128.9 |
| 12.9 to 15.1 | 2.8 | 31.8 | 74.8 | 133.4 | 169.3 | 80.5 |
| 15.1 to 17.2 | 2.2 | 25.4 | 60.1 | 107.0 | 136.1 | 61.3 |
| 17.2 to 19.4 | 1.7 | 18.4 | 45.5 | 81.8 | 103.7 | 44.7 |
| 19.4 to 21.5 | 1.9 | 22.8 | 52.6 | 92.7 | 122.3 | 48.9 |
| 21.5 to 23.7 | 2.2 | 22.6 | 53.7 | 92.4 | 125.5 | 45.3 |
| 23.7 to 25.8 | 2.5 | 21.0 | 50.7 | 87.6 | 117.9 | 41.1 |
| 25.8 to 28.0 | 2.7 | 18.6 | 46.0 | 79.1 | 106.4 | 34.4 |
| 28.0 to 30.1 | 2.9 | 18.3 | 45.5 | 75.2 | 102.2 | 30.2 |
| 30.1 to 32.3 | 3.3 | 17.5 | 42.3 | 75.5 | 99.8 | 28.4 |
| 32.3 to 34.4 | 3.0 | 14.4 | 36.8 | 63.4 | 86.6 | 24.1 |
| 34.4 to 36.6 | 2.3 | 10.4 | 26.1 | 46.2 | 64.4 | 17.6 |
| 36.6 to 38.7 | 1.7 | 7.7 | 20.4 | 35.0 | 51.1 | 14.1 |
| 38.7 to 40.9 | 1.0 | 4.2 | 11.5 | 19.7 | 28.6 | 8.8 |
| 40.9 to 43.0 | 0.8 | 4.0 | 10.5 | 18.3 | 26.9 | 8.1 |
| 43.0 to 45.2 | 1.1 | 5.9 | 14.7 | 26.4 | 38.4 | 11.4 |
| 45.2 to 47.3 | 0.8 | 4.6 | 11.3 | 19.5 | 28.3 | 8.7 |
| 47.3 to 49.5 | 0.4 | 2.6 | 7.0 | 11.6 | 17.5 | 5.3 |
| 49.5 to 51.6 | 0.4 | 3.1 | 7.9 | 14.2 | 20.3 | 6.3 |
| 51.6 to 53.8 | 0.4 | 5.1 | 12.6 | 22.4 | 32.6 | 10.6 |
| 53.8 to 55.9 | 0.1 | 0.8 | 2.3 | 4.3 | 6.8 | 1.9 |
| 55.9 to 58.1 | 0.2 | 1.8 | 4.5 | 7.9 | 12.1 | 3.7 |
| 58.1 to 60.2 | 0.3 | 2.5 | 5.9 | 9.6 | 14.6 | 4.5 |
| 60.2 to 62.4 | 0.4 | 2.8 | 7.8 | 11.3 | 19.4 | 5.5 |
| 62.4 to 64.5 | 0.6 | 3.2 | 8.9 | 13.2 | 23.5 | 6.2 |
| 64.5 to 66.7 | 1.0 | 3.8 | 10.7 | 19.4 | 28.4 | 8.2 |
| 66.7 to 68.8 | 0.7 | 3.7 | 10.2 | 14.9 | 25.6 | 5.9 |
| 68.8 to 71.0 | 0.7 | 4.1 | 10.5 | 16.2 | 24.4 | 5.3 |
| 71.0 to 73.1 | 0.7 | 4.6 | 11.7 | 18.3 | 28.3 | 6.4 |
| 73.1 to 75.3 | 0.4 | 1.9 | 5.2 | 8.3 | 12.4 | 2.9 |
| 75.3 to 77.4 | 1.0 | 3.9 | 9.8 | 17.2 | 25.4 | 5.1 |
| 77.4 to 79.6 | 0.9 | 3.7 | 9.0 | 14.7 | 22.7 | 4.7 |
| 79.6 to 81.7 | 0.9 | 3.1 | 8.2 | 13.4 | 21.0 | 5.2 |
| 81.7 to 83.9 | 0.1 | 0.3 | 0.7 | 1.5 | 2.7 | 0.6 |

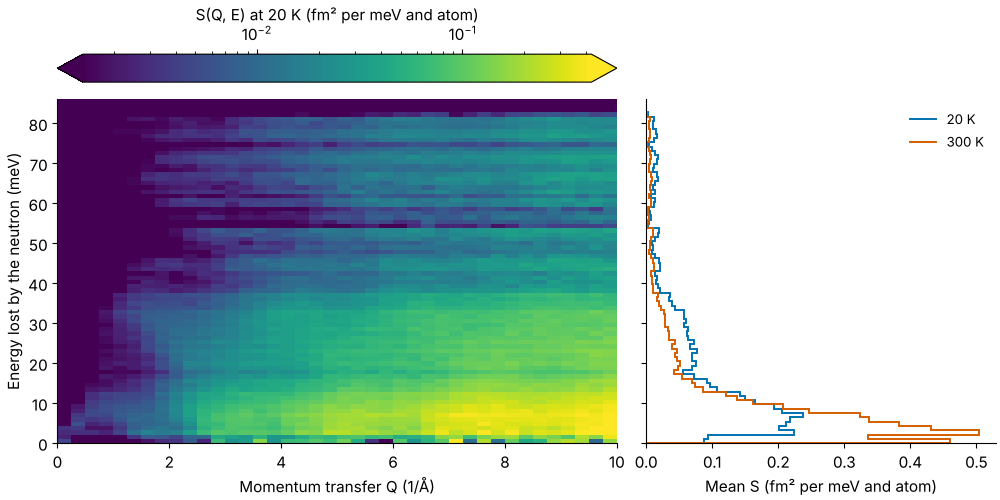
The coherent one-phonon scattering by a powder of S69 at 20 K (left, on a logarithmic scale), and its mean over Q from 2 to 10 1/Å at two temperatures (right). The speckle comes from sampling 100 vectors in each shell of Q.

These are the peaks of the mean spectrum at 20 K. A peak is a bin, 1.08 meV wide, that stands over three combined standard errors above the dip between it and any higher one. The search starts after the first bin that lies wholly above 0.1 THz, and at most the ten highest are listed.

| Energy (meV) | THz | S (fm² per meV and atom) | Standard error of S over ten batches of directions |
| --- | --- | --- | --- |
| 2.7 | 0.65 | 0.2236 | ±0.0061 |
| 7.0 | 1.69 | 0.2377 | ±0.0027 |
| 19.9 | 4.81 | 0.0755 | ±0.0008 |
| 23.1 | 5.59 | 0.0774 | ±0.0008 |
| 25.3 | 6.11 | 0.0724 | ±0.0012 |
| 43.6 | 10.53 | 0.0215 | ±0.0007 |
| 53.2 | 12.87 | 0.0191 | ±0.0006 |
| 66.1 | 15.99 | 0.0172 | ±0.0004 |
| 71.5 | 17.29 | 0.0182 | ±0.0004 |
| 76.9 | 18.60 | 0.0166 | ±0.0004 |

### Limits

As a test, six supercells were drawn from the harmonic phonons' own distribution of displacements, with zero-point motion. This is the rms force that the harmonic constants miss in them, as a share of the whole, at the first of 100, 300 and 600 K where it passes 40%. The test's supercell is smaller than the phonons', and has harmonic constants of its own. A large share need not shift an element's mean frequency much.

| T (K) | All atoms of S69 | F | Ga | Sb |
| --- | --- | --- | --- | --- |
| 300 | 38% | 37% | 31% | 42% |
| 600 | 52% | 52% | 41% | 57% |

The bars cover the sampling alone. Incoherent scattering, absorption, scattering by several phonons and the modes' widths are left out, as is which Q and E an instrument can reach. For these phonons DFT's structure of S69 was relaxed afresh in the learned potential, which changed it by 2.2% in volume and up to 0.31 Å in an atom's place. The phonons are those of the result, which can differ from the search's structure too. With the force constants interpolated between the supercell's own wave vectors, S69 has imaginary modes down to 0.65i THz, which are left out of any sum that meets them. At q = (−1/6, 0, 1/6) in the conventional cell's reciprocal axes, interpolation gives 0.65i THz, and a supercell that holds that wave vector gives 0.42 THz. So that mode is an artefact of the interpolation. False softness tends to overstate the atoms' thermal motion, and makes other values that hang on the lowest modes less sure. In S69 52% of the rms force at 600 K isn't harmonic, so its values at that temperature and above are rough. For Sb in S69 42% of the rms force isn't harmonic at 300 K, so that element's motion is rough from there. No separate long-range electric term is added to the phonons, so the splitting of longitudinal from transverse optical modes is missing at Γ and rough near it.

## Powder patterns and thermal motion of polymorph S69

DFT here is VASP in r²SCAN+rVV10.

The phonons here are calculated in the learned interatomic potential that was used for the structure search.

A powder pattern is how a laboratory would recognise the phase. The lines' places follow from the cell by Bragg's law, λ = 2d sin θ, and their strengths from the structure factor F = Σ f·exp(−2π² g·U·g)·exp(2πi g·r), summed over the atoms. Here g is the reciprocal vector of length 1/d, r an atom's place, U its tensor of mean square displacements, and f its scattering strength. For X-rays f starts at the atomic number and falls with sin θ/λ, and for neutrons it's a fixed length, which doesn't grow with the atomic number. Both come from standard tables for neutral, natural atoms. The wavelength is set to λ = 1.5406 Å (copper Kα₁) throughout.

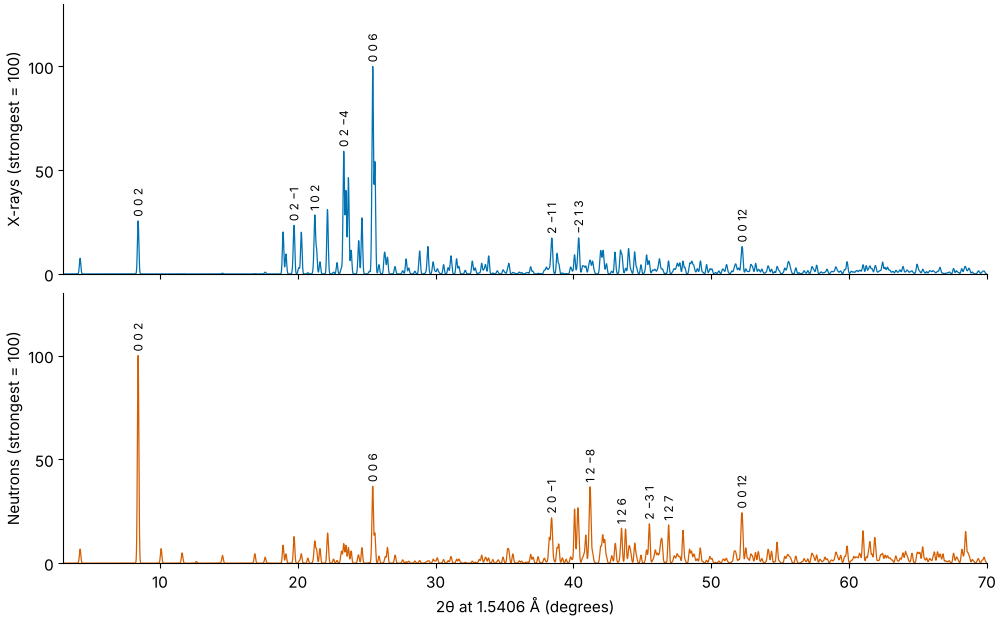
The calculated powder pattern of S69, for X-rays (top) and neutrons (bottom). Lines are given a full width of 0.12°, and some strong peaks are labelled, in the conventional cell of S69, by the reflection that adds the most at their top.

### Polymorph S69

DFT's static cell, in P1, has a = 4.699, b = 9.001 and c = 21.130 Å, with α = 102.0°, β = 91.0° and γ = 98.8°. The thermal strain comes from the learned potential's phonons in twelve strained cells. To first order it is the elastic compliance times Σ E·γ/V, where E is a mode's energy with its zero-point part, γ its Grüneisen tensor and V the volume. At 300 K that gives 0.90%, 0.94% and 1.95% along a, b and c. The cell then has a = 4.741, b = 9.084 and c = 21.541 Å, with α = 102.6°, β = 91.7° and γ = 98.3°, which is 3.7% larger in volume. The fractional coordinates are left as DFT's.

#### Thermal motion

An atom of mass m has U = Σ E·e·e*/(m·ω²), averaged over the mesh's wave vectors and summed over the branches, where E is a mode's energy with its zero-point part and e the atom's part of its eigenvector. These come from the learned potential's harmonic phonons, on a mesh of 14×8×4. A finite mesh misses a little of the longest waves' motion. At 300 K the distinct sites have the following, in Å², with B = 8π²U for the mean.

| Element and Wyckoff letter | x | y | z | Least U | Middle | Greatest | Mean U | B |
| --- | --- | --- | --- | --- | --- | --- | --- | --- |
| F a | 0.7658 | 0.9556 | 0.0874 | 0.0190 | 0.0443 | 0.0577 | 0.0403 | 3.19 |
| F a | 0.5320 | 0.7384 | 0.4191 | 0.0164 | 0.0464 | 0.0566 | 0.0398 | 3.14 |
| F a | 0.2636 | 0.9250 | 0.0200 | 0.0139 | 0.0415 | 0.0543 | 0.0366 | 2.89 |
| F a | 0.6518 | 0.9795 | 0.3469 | 0.0133 | 0.0177 | 0.0249 | 0.0186 | 1.47 |
| F a | 0.6149 | 0.9146 | 0.2063 | 0.0133 | 0.0190 | 0.0288 | 0.0204 | 1.61 |
| F a | 0.0966 | 0.9288 | 0.2739 | 0.0093 | 0.0193 | 0.0235 | 0.0174 | 1.37 |
| F a | 0.0547 | 0.2207 | 0.3349 | 0.0114 | 0.0140 | 0.0213 | 0.0156 | 1.23 |
| F a | 0.0171 | 0.1620 | 0.2158 | 0.0113 | 0.0143 | 0.0215 | 0.0157 | 1.24 |
| F a | 0.5314 | 0.1840 | 0.2744 | 0.0093 | 0.0251 | 0.0388 | 0.0244 | 1.93 |
| F a | 0.4478 | 0.3883 | 0.2060 | 0.0126 | 0.0325 | 0.0396 | 0.0282 | 2.23 |
| F a | 0.1797 | 0.9725 | 0.4100 | 0.0175 | 0.0230 | 0.0414 | 0.0273 | 2.15 |
| F a | 0.5550 | 0.4498 | 0.0118 | 0.0117 | 0.0535 | 0.0700 | 0.0451 | 3.56 |
| F a | 0.5253 | 0.2336 | 0.0850 | 0.0224 | 0.0445 | 0.0459 | 0.0376 | 2.97 |
| F a | 0.4832 | 0.4658 | 0.3428 | 0.0120 | 0.0236 | 0.0301 | 0.0219 | 1.73 |
| F a | 0.9427 | 0.5509 | 0.4213 | 0.0194 | 0.0330 | 0.0553 | 0.0359 | 2.84 |
| F a | 0.6058 | 0.2479 | 0.4177 | 0.0163 | 0.0336 | 0.0578 | 0.0359 | 2.83 |
| F a | 0.9974 | 0.4555 | 0.2761 | 0.0096 | 0.0172 | 0.0424 | 0.0231 | 1.82 |
| F a | 0.4261 | 0.6964 | 0.2764 | 0.0164 | 0.0183 | 0.0541 | 0.0296 | 2.34 |
| F a | 0.9406 | 0.6539 | 0.2039 | 0.0148 | 0.0285 | 0.0527 | 0.0320 | 2.53 |
| F a | 0.3334 | 0.7261 | 0.0951 | 0.0221 | 0.0360 | 0.0683 | 0.0421 | 3.33 |
| F a | 0.1128 | 0.4107 | 0.0953 | 0.0208 | 0.0401 | 0.0672 | 0.0427 | 3.37 |
| F a | 0.2972 | 0.8684 | 0.5498 | 0.0219 | 0.0604 | 0.1039 | 0.0621 | 4.90 |
| F a | 0.3886 | 0.7837 | 0.9065 | 0.0181 | 0.0252 | 0.0555 | 0.0329 | 2.60 |
| F a | 0.7570 | 0.6894 | 0.5310 | 0.0127 | 0.0559 | 0.2599 | 0.1095 | 8.64 |
| F a | 0.3721 | 0.9764 | 0.8300 | 0.0132 | 0.0215 | 0.0385 | 0.0244 | 1.93 |
| F a | 0.3524 | 0.9084 | 0.6895 | 0.0122 | 0.0227 | 0.0348 | 0.0232 | 1.83 |
| F a | 0.8154 | 0.9208 | 0.7604 | 0.0101 | 0.0208 | 0.0348 | 0.0219 | 1.73 |
| F a | 0.7732 | 0.2142 | 0.8227 | 0.0118 | 0.0141 | 0.0214 | 0.0158 | 1.25 |
| F a | 0.7581 | 0.1595 | 0.7036 | 0.0116 | 0.0150 | 0.0224 | 0.0163 | 1.29 |
| F a | 0.2635 | 0.1857 | 0.7641 | 0.0106 | 0.0250 | 0.0305 | 0.0220 | 1.74 |
| F a | 0.1701 | 0.4076 | 0.7002 | 0.0128 | 0.0185 | 0.0314 | 0.0209 | 1.65 |
| F a | 0.9684 | 0.9624 | 0.9160 | 0.0190 | 0.0318 | 0.0595 | 0.0368 | 2.90 |
| F a | 0.2509 | 0.1459 | 0.6285 | 0.0188 | 0.0316 | 0.0555 | 0.0353 | 2.79 |
| F a | 0.3009 | 0.1885 | 0.5109 | 0.0127 | 0.0402 | 0.0622 | 0.0384 | 3.03 |
| F a | 0.1938 | 0.4674 | 0.8339 | 0.0122 | 0.0194 | 0.0283 | 0.0200 | 1.58 |
| F a | 0.6817 | 0.5274 | 0.9030 | 0.0200 | 0.0245 | 0.0445 | 0.0297 | 2.34 |
| F a | 0.2552 | 0.2744 | 0.9111 | 0.0186 | 0.0326 | 0.0682 | 0.0398 | 3.14 |
| F a | 0.7095 | 0.4460 | 0.7620 | 0.0107 | 0.0169 | 0.0304 | 0.0193 | 1.53 |
| F a | 0.1301 | 0.6955 | 0.7666 | 0.0162 | 0.0182 | 0.0474 | 0.0273 | 2.15 |
| F a | 0.6606 | 0.6430 | 0.6866 | 0.0172 | 0.0238 | 0.0424 | 0.0278 | 2.19 |
| F a | 0.1545 | 0.6375 | 0.6100 | 0.0208 | 0.0434 | 0.0712 | 0.0451 | 3.56 |
| F a | 0.8850 | 0.3060 | 0.5787 | 0.0177 | 0.0317 | 0.0514 | 0.0336 | 2.66 |
| Ga a | 0.8116 | 0.0570 | 0.2767 | 0.0085 | 0.0127 | 0.0132 | 0.0115 | 0.91 |
| Ga a | 0.2657 | 0.3214 | 0.2750 | 0.0088 | 0.0120 | 0.0130 | 0.0112 | 0.89 |
| Ga a | 0.5372 | 0.0537 | 0.7607 | 0.0089 | 0.0124 | 0.0151 | 0.0121 | 0.96 |
| Ga a | 0.9924 | 0.3189 | 0.7657 | 0.0094 | 0.0120 | 0.0139 | 0.0118 | 0.93 |
| Sb a | 0.5614 | 0.0551 | 0.4473 | 0.0128 | 0.0173 | 0.0194 | 0.0165 | 1.30 |
| Sb a | 0.5272 | 0.4538 | 0.1141 | 0.0126 | 0.0164 | 0.0278 | 0.0189 | 1.49 |
| Sb a | 0.5456 | 0.5450 | 0.4450 | 0.0141 | 0.0175 | 0.0296 | 0.0204 | 1.61 |
| Sb a | 0.0265 | 0.7025 | 0.2956 | 0.0104 | 0.0154 | 0.0188 | 0.0149 | 1.18 |
| Sb a | 0.3853 | 0.9490 | 0.1196 | 0.0133 | 0.0194 | 0.0240 | 0.0189 | 1.49 |
| Sb a | 0.3817 | 0.0030 | 0.9341 | 0.0158 | 0.0169 | 0.0190 | 0.0172 | 1.36 |
| Sb a | 0.2941 | 0.3418 | 0.6039 | 0.0129 | 0.0164 | 0.0210 | 0.0168 | 1.32 |
| Sb a | 0.3025 | 0.4968 | 0.9360 | 0.0131 | 0.0192 | 0.0212 | 0.0178 | 1.41 |
| Sb a | 0.7230 | 0.6894 | 0.7796 | 0.0104 | 0.0174 | 0.0192 | 0.0157 | 1.24 |
| Sb a | 0.0167 | 0.8300 | 0.6126 | 0.0132 | 0.0182 | 0.0458 | 0.0258 | 2.03 |

| T (K) | Mean U of F | Mean U of Ga | Mean U of Sb |
| --- | --- | --- | --- |
| 0 | 0.0054 | 0.0016 | 0.0018 |
| 100 | 0.0120 | 0.0043 | 0.0064 |
| 200 | 0.0217 | 0.0079 | 0.0123 |
| 300 | 0.0317 | 0.0117 | 0.0183 |
| 400 | 0.0419 | 0.0154 | 0.0243 |
| 600 | 0.0624 | 0.0230 | 0.0364 |
| 900 | 0.0934 | 0.0345 | 0.0545 |

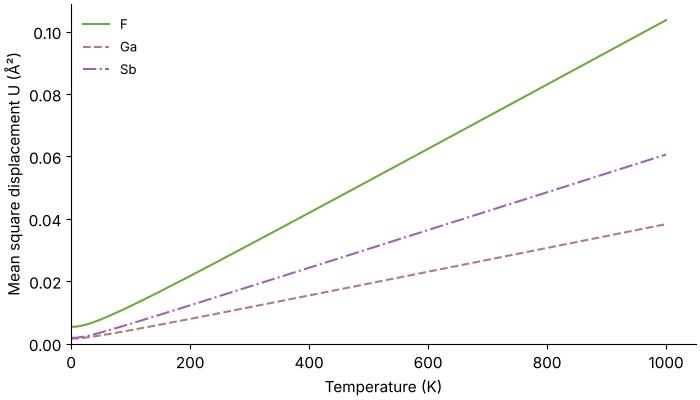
The harmonic mean square displacement along one direction in S69, averaged over directions and over each element's atoms. What remains at 0 K is zero-point motion.

#### The strongest X-ray line, worked through

For 0 0 6, d = 3.4975 Å, so 2θ = 25.45° and sin θ/λ = 0.1430 per Å. Each element's sum is over its atoms in the calculated cell of 56, and holds their phases and thermal factors.

| Element | f (electrons) | Sum, real part | Imaginary part |
| --- | --- | --- | --- |
| F | 7.67 | −7.625 | 4.294 |
| Ga | 27.04 | −2.817 | −2.550 |
| Sb | 44.51 | −4.372 | −8.241 |

Adding f times each sum gives |F| = 520.2 electrons. The line's strength is |F|² times the number of equivalent reflections, 2, times the Lorentz and polarisation factor (1 + cos²2θ)/(sin²θ·cos θ) = 38.4. Neutrons have the same form without the factor 1 + cos²2θ.

#### Lines

From 2θ = 3.1° to 70°, 365 distinct reflections reach 1% of the strongest for X-rays or for neutrons. These are the 150 strongest. Reflections that overlap are listed apart.

| h k l | d (Å) | 2θ (°) | Equivalents | X-ray F (electrons) | X-ray strength (strongest = 100) | Neutron F (fm) | Neutron strength (strongest = 100) |
| --- | --- | --- | --- | --- | --- | --- | --- |
| 0 0 1 | 20.9847 | 4.21 | 2 | 24.3 | 8.4 | 7.4 | 6.8 |
| 0 0 2 | 10.4924 | 8.42 | 2 | 89.5 | 28.4 | 56.4 | 100.0 |
| 0 1 0 | 8.7620 | 10.09 | 2 | 3.7 | 0.0 | 17.8 | 7.0 |
| 0 1 −2 | 7.6170 | 11.61 | 2 | 3.2 | 0.0 | 17.2 | 4.9 |
| 0 1 2 | 6.0878 | 14.54 | 2 | 18.9 | 0.4 | 18.8 | 3.8 |
| 0 0 4 | 5.2462 | 16.89 | 2 | 13.2 | 0.2 | 23.9 | 4.5 |
| 1 0 0 | 4.6825 | 18.94 | 2 | 181.4 | 22.5 | 37.0 | 8.6 |
| 1 0 −1 | 4.6321 | 19.15 | 2 | 126.4 | 10.7 | 26.8 | 4.5 |
| 1 0 1 | 4.5104 | 19.67 | 2 | 74.4 | 3.5 | 9.3 | 0.5 |
| 0 2 −1 | 4.4947 | 19.74 | 2 | 198.1 | 24.6 | 46.5 | 12.6 |
| 0 2 0 | 4.3810 | 20.25 | 2 | 135.1 | 10.9 | 19.6 | 2.1 |
| 1 0 −2 | 4.3792 | 20.26 | 2 | 121.1 | 8.7 | 19.7 | 2.2 |
| 1 −1 1 | 4.3746 | 20.28 | 2 | 72.9 | 3.1 | 6.2 | 0.2 |
| 1 0 2 | 4.1797 | 21.24 | 2 | 237.4 | 30.4 | 44.6 | 10.1 |
| 1 −1 2 | 4.1557 | 21.36 | 2 | 101.4 | 5.5 | 25.7 | 3.3 |
| 0 2 −3 | 4.1551 | 21.37 | 2 | 115.2 | 7.1 | 24.9 | 3.1 |
| 0 2 1 | 4.1084 | 21.61 | 2 | 109.2 | 6.2 | 36.4 | 6.5 |
| 1 0 −3 | 4.0088 | 22.16 | 2 | 260.5 | 33.5 | 50.2 | 11.7 |
| −1 1 2 | 3.9982 | 22.22 | 2 | 62.0 | 1.9 | 32.0 | 4.8 |
| 1 1 0 | 3.8889 | 22.85 | 2 | 114.2 | 6.0 | 17.2 | 1.3 |
| 1 −1 3 | 3.8321 | 23.19 | 2 | 62.8 | 1.8 | 30.9 | 4.1 |
| 0 2 −4 | 3.8085 | 23.34 | 2 | 384.1 | 65.4 | 46.9 | 9.3 |
| 1 0 3 | 3.7832 | 23.50 | 2 | 317.6 | 44.1 | 45.3 | 8.5 |
| 0 2 2 | 3.7547 | 23.68 | 2 | 346.0 | 51.5 | 42.9 | 7.5 |
| 1 1 1 | 3.7241 | 23.87 | 2 | 173.1 | 12.7 | 38.0 | 5.8 |
| 1 1 −3 | 3.6411 | 24.43 | 2 | 204.9 | 16.9 | 26.7 | 2.7 |
| 1 0 −4 | 3.6073 | 24.66 | 2 | 275.8 | 30.0 | 44.3 | 7.4 |
| 1 −2 1 | 3.5048 | 25.39 | 2 | 219.4 | 17.9 | 40.4 | 5.8 |
| 0 0 6 | 3.4975 | 25.45 | 2 | 520.2 | 100.0 | 96.7 | 33.4 |
| 1 1 2 | 3.4789 | 25.59 | 2 | 106.7 | 4.2 | 29.7 | 3.1 |
| 1 −2 0 | 3.4766 | 25.60 | 2 | 383.8 | 53.7 | 54.9 | 10.6 |
| 1 −2 2 | 3.4377 | 25.90 | 2 | 104.7 | 3.9 | 29.7 | 3.0 |
| 0 2 3 | 3.3872 | 26.29 | 2 | 135.4 | 6.3 | 10.7 | 0.4 |
| 1 1 −4 | 3.3784 | 26.36 | 2 | 132.6 | 6.0 | 29.3 | 2.9 |
| −1 2 1 | 3.3595 | 26.51 | 2 | 162.8 | 9.0 | 47.9 | 7.6 |
| 1 1 3 | 3.1994 | 27.86 | 2 | 162.5 | 8.1 | 15.5 | 0.7 |
| −1 2 2 | 3.1779 | 28.06 | 2 | 102.7 | 3.2 | 17.7 | 0.9 |
| 1 1 −5 | 3.0958 | 28.82 | 2 | 125.0 | 4.4 | 13.1 | 0.5 |
| 0 2 −6 | 3.0917 | 28.85 | 2 | 131.8 | 4.9 | 12.8 | 0.5 |
| 1 −2 4 | 3.0909 | 28.86 | 2 | 118.2 | 4.0 | 12.0 | 0.4 |
| 1 0 5 | 3.0324 | 29.43 | 2 | 112.2 | 3.4 | 16.7 | 0.8 |
| 1 2 −1 | 3.0315 | 29.44 | 2 | 201.7 | 11.0 | 8.2 | 0.2 |
| 0 3 −2 | 2.9922 | 29.84 | 2 | 145.0 | 5.5 | 26.5 | 1.9 |
| 0 3 0 | 2.9207 | 30.58 | 2 | 139.0 | 4.8 | 26.1 | 1.7 |
| 1 0 −6 | 2.8902 | 30.92 | 2 | 117.8 | 3.4 | 22.1 | 1.2 |
| 1 2 1 | 2.8735 | 31.10 | 2 | 167.6 | 6.8 | 30.2 | 2.2 |
| 1 −2 5 | 2.8687 | 31.15 | 2 | 133.4 | 4.3 | 24.2 | 1.4 |
| 0 3 −4 | 2.8361 | 31.52 | 2 | 141.3 | 4.7 | 18.1 | 0.8 |
| 1 2 −4 | 2.8349 | 31.53 | 2 | 122.6 | 3.5 | 21.7 | 1.1 |
| 1 1 −6 | 2.8215 | 31.69 | 2 | 127.4 | 3.8 | 25.1 | 1.5 |
| 0 2 5 | 2.7396 | 32.66 | 2 | 162.8 | 5.7 | 20.5 | 0.9 |
| 1 0 6 | 2.7216 | 32.88 | 2 | 122.1 | 3.2 | 13.9 | 0.4 |
| 1 2 −5 | 2.6849 | 33.35 | 2 | 161.6 | 5.4 | 38.7 | 3.2 |
| 0 3 2 | 2.6638 | 33.62 | 2 | 144.5 | 4.3 | 29.7 | 1.9 |
| 1 −2 6 | 2.6454 | 33.86 | 2 | 216.9 | 9.4 | 24.2 | 1.2 |
| 1 −1 7 | 2.5459 | 35.22 | 2 | 103.5 | 2.0 | 55.1 | 5.9 |
| 0 3 −6 | 2.5390 | 35.32 | 2 | 170.8 | 5.3 | 53.0 | 5.4 |
| 1 2 −6 | 2.5193 | 35.61 | 2 | 38.6 | 0.3 | 41.6 | 3.3 |
| 1 −2 7 | 2.4339 | 36.90 | 2 | 152.1 | 3.8 | 48.7 | 4.2 |
| 1 3 −1 | 2.3637 | 38.04 | 2 | 147.3 | 3.4 | 15.9 | 0.4 |
| 1 2 −7 | 2.3510 | 38.25 | 2 | 110.9 | 1.9 | 80.9 | 10.9 |
| 2 0 −1 | 2.3430 | 38.39 | 2 | 238.3 | 8.7 | 86.6 | 12.4 |
| −2 1 1 | 2.3399 | 38.44 | 2 | 121.8 | 2.3 | 62.0 | 6.3 |
| 0 3 4 | 2.3389 | 38.46 | 2 | 145.3 | 3.2 | 30.4 | 1.5 |
| 2 −1 1 | 2.3385 | 38.47 | 2 | 244.0 | 9.0 | 60.9 | 6.1 |
| −1 2 6 | 2.3182 | 38.82 | 2 | 263.8 | 10.3 | 58.4 | 5.5 |
| 2 0 1 | 2.3109 | 38.94 | 2 | 71.6 | 0.8 | 51.5 | 4.3 |
| 1 3 −4 | 2.3106 | 38.95 | 2 | 164.4 | 4.0 | 34.5 | 1.9 |
| 2 0 −3 | 2.2632 | 39.80 | 2 | 158.8 | 3.5 | 43.4 | 2.9 |
| 0 4 −2 | 2.2473 | 40.09 | 2 | 265.2 | 9.7 | 129.6 | 25.7 |
| 0 4 −3 | 2.2383 | 40.26 | 2 | 96.3 | 1.3 | 47.8 | 3.5 |
| 1 2 5 | 2.2350 | 40.32 | 2 | 163.4 | 3.6 | 114.3 | 19.8 |
| −2 1 3 | 2.2328 | 40.36 | 2 | 232.6 | 7.4 | 52.4 | 4.1 |
| 0 4 −1 | 2.2309 | 40.40 | 2 | 215.6 | 6.3 | 47.6 | 3.4 |
| 2 −1 3 | 2.2291 | 40.43 | 2 | 183.3 | 4.6 | 26.0 | 1.0 |
| 1 1 7 | 2.2175 | 40.65 | 2 | 168.2 | 3.8 | 40.8 | 2.5 |
| 2 −2 1 | 2.2112 | 40.78 | 2 | 91.8 | 1.1 | 47.3 | 3.3 |
| 0 4 −4 | 2.2046 | 40.90 | 2 | 149.2 | 2.9 | 69.8 | 7.2 |
| −1 1 8 | 2.2044 | 40.91 | 2 | 94.1 | 1.2 | 64.9 | 6.2 |
| 2 1 −1 | 2.1941 | 41.11 | 2 | 156.6 | 3.2 | 56.9 | 4.7 |
| 0 4 0 | 2.1905 | 41.18 | 2 | 125.7 | 2.1 | 91.8 | 12.3 |
| 1 2 −8 | 2.1882 | 41.22 | 2 | 143.8 | 2.7 | 120.2 | 21.0 |
| −2 2 1 | 2.1864 | 41.26 | 2 | 122.8 | 2.0 | 55.5 | 4.5 |
| 1 −3 7 | 2.1853 | 41.28 | 2 | 57.8 | 0.4 | 57.1 | 4.7 |
| 2 0 3 | 2.1795 | 41.39 | 2 | 178.8 | 4.1 | 39.6 | 2.3 |
| 2 1 −3 | 2.1520 | 41.95 | 2 | 167.2 | 3.5 | 38.8 | 2.1 |
| 0 4 −5 | 2.1494 | 42.00 | 2 | 183.2 | 4.2 | 35.8 | 1.8 |
| 1 1 −9 | 2.1483 | 42.02 | 2 | 168.0 | 3.5 | 34.4 | 1.7 |
| 2 1 1 | 2.1433 | 42.13 | 2 | 148.4 | 2.7 | 86.3 | 10.4 |
| 2 −2 3 | 2.1415 | 42.16 | 2 | 216.3 | 5.8 | 9.9 | 0.1 |
| −1 2 7 | 2.1359 | 42.28 | 2 | 68.2 | 0.6 | 74.6 | 7.7 |
| 0 4 1 | 2.1299 | 42.40 | 2 | 211.2 | 5.4 | 46.1 | 2.9 |
| 1 −4 4 | 2.1011 | 43.01 | 2 | 284.4 | 9.6 | 57.4 | 4.5 |
| 0 0 10 | 2.0985 | 43.07 | 2 | 98.8 | 1.2 | 53.2 | 3.8 |
| 0 2 −10 | 2.0831 | 43.41 | 2 | 312.4 | 11.3 | 48.4 | 3.1 |
| 1 2 6 | 2.0792 | 43.49 | 2 | 163.8 | 3.1 | 100.5 | 13.4 |
| −2 2 3 | 2.0761 | 43.56 | 2 | 197.9 | 4.5 | 24.1 | 0.8 |
| 1 −2 9 | 2.0660 | 43.78 | 2 | 150.4 | 2.6 | 107.7 | 15.2 |
| 0 2 8 | 2.0566 | 43.99 | 2 | 236.1 | 6.3 | 28.5 | 1.1 |
| 0 4 2 | 2.0542 | 44.05 | 2 | 137.7 | 2.1 | 59.2 | 4.5 |
| 2 −1 5 | 2.0506 | 44.13 | 2 | 109.9 | 1.3 | 54.2 | 3.8 |
| 1 0 9 | 2.0369 | 44.44 | 2 | 310.5 | 10.6 | 63.6 | 5.2 |
| 2 1 3 | 2.0169 | 44.91 | 2 | 209.2 | 4.7 | 54.9 | 3.8 |
| −1 4 2 | 1.9996 | 45.32 | 2 | 299.3 | 9.4 | 67.3 | 5.6 |
| 2 −3 1 | 1.9911 | 45.52 | 2 | 177.3 | 3.3 | 118.7 | 17.2 |
| −1 2 8 | 1.9731 | 45.96 | 2 | 120.9 | 1.5 | 66.7 | 5.4 |
| −1 3 6 | 1.9675 | 46.10 | 2 | 113.2 | 1.3 | 53.3 | 3.4 |
| 1 0 −10 | 1.9613 | 46.25 | 2 | 246.2 | 6.1 | 46.3 | 2.6 |
| 2 −3 3 | 1.9578 | 46.34 | 2 | 137.3 | 1.9 | 80.6 | 7.7 |
| −2 3 1 | 1.9545 | 46.42 | 2 | 36.3 | 0.1 | 53.2 | 3.3 |
| 1 3 −8 | 1.9538 | 46.44 | 2 | 112.2 | 1.3 | 68.0 | 5.5 |
| 1 2 7 | 1.9353 | 46.91 | 2 | 244.5 | 5.8 | 124.0 | 17.9 |
| 1 2 −10 | 1.8956 | 47.95 | 2 | 270.1 | 6.7 | 118.6 | 15.7 |
| 1 1 9 | 1.8783 | 48.42 | 2 | 189.4 | 3.2 | 75.4 | 6.3 |
| 1 3 5 | 1.8732 | 48.56 | 2 | 186.2 | 3.1 | 66.8 | 4.9 |
| 1 4 −5 | 1.8711 | 48.62 | 2 | 215.2 | 4.1 | 28.7 | 0.9 |
| 2 1 −7 | 1.8672 | 48.73 | 2 | 211.8 | 4.0 | 56.8 | 3.5 |
| 1 3 −9 | 1.8506 | 49.19 | 2 | 142.3 | 1.8 | 60.1 | 3.9 |
| 2 −1 7 | 1.8489 | 49.24 | 2 | 199.1 | 3.5 | 40.8 | 1.8 |
| 1 4 1 | 1.8341 | 49.67 | 2 | 242.0 | 5.0 | 36.2 | 1.4 |
| 0 4 5 | 1.7848 | 51.14 | 2 | 211.7 | 3.6 | 33.1 | 1.1 |
| 1 2 −11 | 1.7682 | 51.65 | 2 | 165.2 | 2.1 | 64.9 | 4.2 |
| 2 −4 1 | 1.7514 | 52.19 | 2 | 272.6 | 5.7 | 116.4 | 13.2 |
| 1 3 −10 | 1.7499 | 52.23 | 2 | 159.1 | 1.9 | 57.5 | 3.2 |
| 0 0 12 | 1.7487 | 52.27 | 2 | 373.1 | 10.6 | 124.3 | 15.0 |
| 2 −4 3 | 1.7413 | 52.51 | 2 | 185.5 | 2.6 | 86.3 | 7.2 |
| 0 4 −10 | 1.7200 | 53.21 | 2 | 225.0 | 3.7 | 70.6 | 4.7 |
| −2 4 1 | 1.7140 | 53.41 | 2 | 160.2 | 1.9 | 74.5 | 5.2 |
| 0 4 6 | 1.6936 | 54.11 | 2 | 174.6 | 2.1 | 60.7 | 3.4 |
| 2 1 −9 | 1.6915 | 54.18 | 2 | 179.2 | 2.2 | 64.4 | 3.8 |
| 1 3 7 | 1.6744 | 54.78 | 2 | 125.7 | 1.1 | 69.4 | 4.3 |
| 1 −4 10 | 1.6520 | 55.59 | 2 | 217.7 | 3.1 | 33.5 | 1.0 |
| 2 −2 9 | 1.6493 | 55.68 | 2 | 232.9 | 3.6 | 49.0 | 2.1 |
| −1 5 4 | 1.5546 | 59.41 | 2 | 151.8 | 1.3 | 64.9 | 3.3 |
| 1 −5 9 | 1.5438 | 59.86 | 2 | 170.1 | 1.6 | 72.7 | 4.1 |
| 2 4 −3 | 1.5174 | 61.01 | 2 | 258.7 | 3.6 | 134.4 | 13.7 |
| 2 1 9 | 1.5089 | 61.40 | 2 | 164.0 | 1.4 | 66.2 | 3.3 |
| 2 4 −1 | 1.5063 | 61.51 | 2 | 228.2 | 2.7 | 104.5 | 8.2 |
| 3 −1 4 | 1.5026 | 61.68 | 2 | 189.2 | 1.9 | 66.1 | 3.3 |
| 0 0 14 | 1.4989 | 61.85 | 2 | 78.4 | 0.3 | 94.8 | 6.7 |
| −1 2 12 | 1.4859 | 62.45 | 2 | 271.0 | 3.7 | 59.8 | 2.6 |
| −3 1 6 | 1.4517 | 64.09 | 2 | 136.5 | 0.9 | 87.3 | 5.4 |
| −1 5 6 | 1.4419 | 64.58 | 2 | 136.1 | 0.9 | 67.0 | 3.1 |
| 1 −5 11 | 1.4306 | 65.15 | 2 | 146.8 | 1.0 | 79.0 | 4.3 |
| 3 −1 6 | 1.4270 | 65.34 | 2 | 211.0 | 2.1 | 103.3 | 7.3 |
| −3 1 7 | 1.4105 | 66.20 | 2 | 133.5 | 0.8 | 84.0 | 4.8 |
| 0 0 15 | 1.3990 | 66.82 | 2 | 15.8 | 0.0 | 75.7 | 3.8 |
| −1 6 3 | 1.3735 | 68.23 | 2 | 73.8 | 0.2 | 75.0 | 3.6 |
| 1 −6 9 | 1.3692 | 68.47 | 2 | 161.8 | 1.1 | 129.6 | 10.8 |
| −3 1 8 | 1.3668 | 68.61 | 2 | 104.2 | 0.5 | 78.3 | 3.9 |

### Limits

As a test, six supercells were drawn from the harmonic phonons' own distribution of displacements, with zero-point motion. This is the rms force that the harmonic constants miss in them, as a share of the whole, at the first of 100, 300 and 600 K where it passes 40%. The test's supercell is smaller than the phonons', and has harmonic constants of its own. A large share need not shift an element's mean frequency much.

| T (K) | All atoms of S69 | F | Ga | Sb |
| --- | --- | --- | --- | --- |
| 300 | 38% | 37% | 31% | 42% |
| 600 | 52% | 52% | 41% | 57% |

Texture, absorption, anomalous scattering and diffuse scattering are left out. The peaks' angles have no error bar, since the learned potential's relaxed structure is too far from DFT's for their lines to be compared. For these phonons DFT's structure of S69 was relaxed afresh in the learned potential, which changed it by 2.2% in volume and up to 0.31 Å in an atom's place. Only the thermal motion and expansion come from the result, which can differ from the search's structure too. With the force constants interpolated between the supercell's own wave vectors, S69 has imaginary modes down to 0.65i THz, which are left out of any sum that meets them. At q = (−1/6, 0, 1/6) in the conventional cell's reciprocal axes, interpolation gives 0.65i THz, and a supercell that holds that wave vector gives 0.42 THz. So that mode is an artefact of the interpolation. False softness tends to overstate the atoms' thermal motion, and makes other values that hang on the lowest modes less sure. In S69 52% of the rms force at 600 K isn't harmonic, so its values at that temperature and above are rough. For Sb in S69 42% of the rms force isn't harmonic at 300 K, so that element's motion is rough from there. No separate long-range electric term is added to the phonons, so the splitting of longitudinal from transverse optical modes is missing at Γ and rough near it.



Further known sources of error: the form of the fit or interpolation.

## Local structure and the atoms' vibrations of polymorph S69

The phonons here are calculated in the learned interatomic potential that was used for the structure search.

Total scattering and X-ray absorption fine structure see distances between atoms, blurred by vibration. Neighbours tend to move together, so the blur is less than their separate motions would give. For two atoms joined by the unit vector d, the mean square relative displacement is σ² = d·U₁·d + d·U₂·d − 2⟨(d·u₁)(d·u₂)⟩, where U is an atom's own mean square displacement and the last term is summed over all the phonons with their phases.

### Polymorph S69

The phonons are the learned potential's, from a supercell of 2408 atoms and a mesh of 14×8×4 wave vectors. Distances are those of its static structure, with no thermal expansion.

#### Near contacts

Each row is a set of contacts that symmetry makes equal, in the first shell of its two elements. Two elements are listed if their shortest distance is within 1.25 times the larger of their nearest-neighbour distances. A shell ends at the widest gap in their distances that begins within 1.35 times the shortest. σ² is in Å². The last column is the share of the two atoms' separate motion at 300 K that their moving together removes.

| Pair | Length (Å) | In the primitive cell | σ² at 20 K | σ² at 100 K | σ² at 200 K | σ² at 300 K | σ² at 450 K | σ² at 600 K | Correlation |
| --- | --- | --- | --- | --- | --- | --- | --- | --- | --- |
| Ga–F | 1.855 | 1 | 0.0024 | 0.0025 | 0.0028 | 0.0033 | 0.0042 | 0.0053 | 87% |
| Ga–F | 1.858 | 1 | 0.0025 | 0.0025 | 0.0028 | 0.0034 | 0.0044 | 0.0056 | 87% |
| Ga–F | 1.861 | 1 | 0.0024 | 0.0024 | 0.0027 | 0.0032 | 0.0041 | 0.0052 | 84% |
| Ga–F | 1.861 | 1 | 0.0025 | 0.0025 | 0.0029 | 0.0034 | 0.0045 | 0.0057 | 86% |
| Ga–F | 1.864 | 1 | 0.0024 | 0.0025 | 0.0028 | 0.0033 | 0.0043 | 0.0054 | 86% |
| Ga–F | 1.866 | 1 | 0.0022 | 0.0023 | 0.0026 | 0.0031 | 0.0040 | 0.0050 | 85% |
| Ga–F | 1.867 | 1 | 0.0025 | 0.0025 | 0.0029 | 0.0034 | 0.0044 | 0.0056 | 88% |
| Ga–F | 1.868 | 1 | 0.0022 | 0.0023 | 0.0026 | 0.0032 | 0.0041 | 0.0051 | 83% |
| Ga–F | 1.868 | 1 | 0.0022 | 0.0023 | 0.0026 | 0.0031 | 0.0041 | 0.0051 | 85% |
| Ga–F | 1.869 | 1 | 0.0025 | 0.0025 | 0.0029 | 0.0034 | 0.0045 | 0.0056 | 87% |
| Ga–F | 1.874 | 1 | 0.0025 | 0.0026 | 0.0029 | 0.0035 | 0.0046 | 0.0057 | 85% |
| Ga–F | 1.877 | 1 | 0.0025 | 0.0026 | 0.0030 | 0.0036 | 0.0047 | 0.0059 | 86% |
| Ga–F | 1.877 | 1 | 0.0023 | 0.0024 | 0.0027 | 0.0033 | 0.0043 | 0.0054 | 82% |
| Ga–F | 1.879 | 1 | 0.0025 | 0.0026 | 0.0029 | 0.0035 | 0.0046 | 0.0058 | 82% |
| Ga–F | 1.880 | 1 | 0.0025 | 0.0026 | 0.0029 | 0.0035 | 0.0046 | 0.0058 | 84% |
| Ga–F | 1.887 | 1 | 0.0026 | 0.0027 | 0.0031 | 0.0037 | 0.0049 | 0.0062 | 83% |
| Ga–F | 1.891 | 1 | 0.0025 | 0.0026 | 0.0029 | 0.0035 | 0.0046 | 0.0058 | 87% |
| Ga–F | 1.901 | 1 | 0.0026 | 0.0027 | 0.0030 | 0.0037 | 0.0048 | 0.0061 | 85% |
| Ga–F | 1.904 | 1 | 0.0026 | 0.0027 | 0.0031 | 0.0038 | 0.0050 | 0.0063 | 85% |
| Ga–F | 1.904 | 1 | 0.0026 | 0.0027 | 0.0031 | 0.0038 | 0.0050 | 0.0063 | 87% |
| Ga–F | 1.907 | 1 | 0.0026 | 0.0027 | 0.0031 | 0.0038 | 0.0050 | 0.0063 | 84% |
| Ga–F | 1.908 | 1 | 0.0026 | 0.0027 | 0.0031 | 0.0038 | 0.0050 | 0.0064 | 85% |
| Ga–F | 1.911 | 1 | 0.0027 | 0.0028 | 0.0032 | 0.0039 | 0.0051 | 0.0065 | 84% |
| Ga–F | 1.916 | 1 | 0.0027 | 0.0028 | 0.0033 | 0.0040 | 0.0053 | 0.0068 | 85% |
| Sb–F | 1.894 | 1 | 0.0017 | 0.0017 | 0.0017 | 0.0019 | 0.0023 | 0.0027 | 94% |
| Sb–F | 1.901 | 1 | 0.0017 | 0.0017 | 0.0018 | 0.0020 | 0.0024 | 0.0029 | 94% |
| Sb–F | 1.901 | 1 | 0.0017 | 0.0017 | 0.0018 | 0.0020 | 0.0024 | 0.0029 | 97% |
| Sb–F | 1.902 | 1 | 0.0017 | 0.0017 | 0.0018 | 0.0020 | 0.0024 | 0.0029 | 95% |
| Sb–F | 1.903 | 1 | 0.0017 | 0.0017 | 0.0018 | 0.0020 | 0.0024 | 0.0030 | 94% |
| Sb–F | 1.904 | 1 | 0.0017 | 0.0018 | 0.0018 | 0.0020 | 0.0025 | 0.0030 | 95% |
| Sb–F | 1.904 | 1 | 0.0017 | 0.0017 | 0.0018 | 0.0020 | 0.0024 | 0.0029 | 95% |
| Sb–F | 1.906 | 1 | 0.0018 | 0.0018 | 0.0018 | 0.0020 | 0.0024 | 0.0030 | 94% |
| Sb–F | 1.909 | 1 | 0.0018 | 0.0018 | 0.0018 | 0.0020 | 0.0025 | 0.0030 | 96% |
| Sb–F | 1.909 | 1 | 0.0018 | 0.0018 | 0.0018 | 0.0020 | 0.0025 | 0.0030 | 94% |
| Sb–F | 1.909 | 1 | 0.0018 | 0.0018 | 0.0019 | 0.0021 | 0.0025 | 0.0031 | 96% |
| Sb–F | 1.911 | 1 | 0.0018 | 0.0018 | 0.0019 | 0.0021 | 0.0025 | 0.0031 | 94% |
| Sb–F | 1.915 | 1 | 0.0018 | 0.0018 | 0.0019 | 0.0021 | 0.0025 | 0.0031 | 95% |
| Sb–F | 1.916 | 1 | 0.0018 | 0.0018 | 0.0019 | 0.0021 | 0.0026 | 0.0032 | 95% |
| Sb–F | 1.917 | 1 | 0.0018 | 0.0018 | 0.0019 | 0.0021 | 0.0026 | 0.0032 | 95% |
| Sb–F | 1.918 | 1 | 0.0018 | 0.0018 | 0.0019 | 0.0021 | 0.0026 | 0.0032 | 95% |
| Sb–F | 1.918 | 1 | 0.0018 | 0.0018 | 0.0019 | 0.0021 | 0.0026 | 0.0032 | 94% |
| Sb–F | 1.920 | 1 | 0.0018 | 0.0018 | 0.0019 | 0.0022 | 0.0026 | 0.0032 | 94% |
| Sb–F | 1.920 | 1 | 0.0018 | 0.0018 | 0.0019 | 0.0021 | 0.0026 | 0.0032 | 94% |
| Sb–F | 1.924 | 1 | 0.0019 | 0.0019 | 0.0020 | 0.0022 | 0.0027 | 0.0033 | 95% |
| Sb–F | 2.100 | 1 | 0.0031 | 0.0034 | 0.0044 | 0.0057 | 0.0079 | 0.0102 | 82% |
| Sb–F | 2.107 | 1 | 0.0028 | 0.0031 | 0.0039 | 0.0050 | 0.0069 | 0.0090 | 81% |
| Sb–F | 2.117 | 1 | 0.0033 | 0.0037 | 0.0049 | 0.0065 | 0.0092 | 0.0119 | 79% |
| Sb–F | 2.117 | 1 | 0.0032 | 0.0037 | 0.0049 | 0.0065 | 0.0091 | 0.0119 | 80% |
| Sb–F | 2.118 | 1 | 0.0033 | 0.0036 | 0.0048 | 0.0063 | 0.0089 | 0.0115 | 82% |
| Sb–F | 2.122 | 1 | 0.0034 | 0.0038 | 0.0051 | 0.0067 | 0.0094 | 0.0122 | 80% |
| Sb–F | 2.124 | 1 | 0.0029 | 0.0033 | 0.0043 | 0.0056 | 0.0078 | 0.0101 | 81% |
| Sb–F | 2.128 | 1 | 0.0030 | 0.0032 | 0.0041 | 0.0053 | 0.0073 | 0.0094 | 78% |
| Sb–F | 2.130 | 1 | 0.0034 | 0.0039 | 0.0053 | 0.0071 | 0.0100 | 0.0131 | 76% |
| Sb–F | 2.136 | 1 | 0.0031 | 0.0035 | 0.0046 | 0.0061 | 0.0085 | 0.0110 | 79% |
| Sb–F | 2.140 | 1 | 0.0030 | 0.0033 | 0.0042 | 0.0054 | 0.0074 | 0.0096 | 78% |
| Sb–F | 2.147 | 1 | 0.0034 | 0.0040 | 0.0054 | 0.0072 | 0.0102 | 0.0133 | 73% |
| Sb–F | 2.148 | 1 | 0.0034 | 0.0040 | 0.0055 | 0.0074 | 0.0104 | 0.0135 | 76% |
| Sb–F | 2.150 | 1 | 0.0031 | 0.0033 | 0.0043 | 0.0056 | 0.0078 | 0.0101 | 74% |
| Sb–F | 2.152 | 1 | 0.0031 | 0.0035 | 0.0048 | 0.0063 | 0.0088 | 0.0114 | 81% |
| Sb–F | 2.152 | 1 | 0.0031 | 0.0034 | 0.0045 | 0.0059 | 0.0083 | 0.0107 | 78% |
| Sb–F | 2.156 | 1 | 0.0031 | 0.0037 | 0.0052 | 0.0069 | 0.0098 | 0.0127 | 78% |
| Sb–F | 2.158 | 1 | 0.0030 | 0.0036 | 0.0050 | 0.0067 | 0.0095 | 0.0123 | 77% |
| Sb–F | 2.168 | 1 | 0.0033 | 0.0036 | 0.0047 | 0.0062 | 0.0087 | 0.0112 | 78% |
| Sb–F | 2.190 | 1 | 0.0035 | 0.0041 | 0.0058 | 0.0078 | 0.0110 | 0.0144 | 76% |

Where a shell is narrow, a measurement sees its thermal σ² and the static variance of its lengths added together. By kind, and split at any gap of over 0.2 Å, these are:

| Pair | Contacts in the primitive cell | Mean length (Å) | Static variance (Å²) | Thermal σ² at 20 K (Å²) | At 300 K | Range of lengths (Å) | Range of σ² at 300 K |
| --- | --- | --- | --- | --- | --- | --- | --- |
| Ga–F | 24 | 1.881 | 0.0004 | 0.0025 | 0.0035 | 1.855 to 1.916 | 0.0031 to 0.0040 |
| Sb–F | 40 | 2.024 | 0.0133 | 0.0025 | 0.0042 | 1.894 to 2.190 | 0.0019 to 0.0078 |

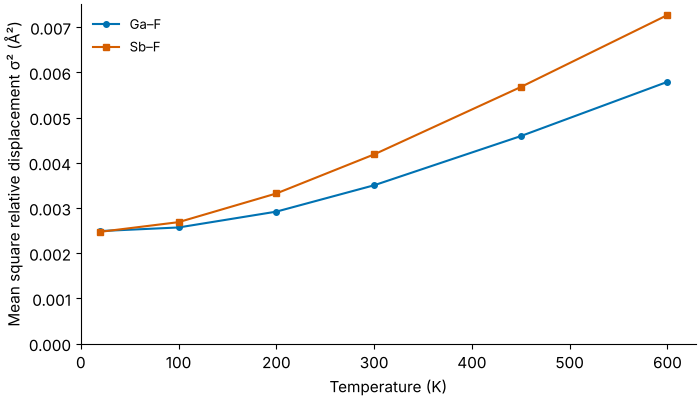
The mean σ² of each kind of near contact in S69. A stiff bond has a small value that rises slowly.

#### Pair distribution

Every pair within 13.5 Å adds a Gaussian of variance σ² at its distance. With ρᵢⱼ(r) the pairs of two elements per Å and per atom, each counted from both of its atoms, ρ the atoms per Å³ and w an element's weight, G(r) = Σ wᵢ·wⱼ·ρᵢⱼ(r)/(⟨w⟩²·r) − 4πr·ρ. Here ρ = 1/15.746. For X-rays w is taken as the atomic number, and for neutrons it is the natural element's scattering length in pymatgen's table. At 300 K, in 1/Å²:

| r (Å) | X-rays | neutrons |
| --- | --- | --- |
| 1.20 | −0.96 | −0.96 |
| 1.30 | −1.04 | −1.04 |
| 1.40 | −1.12 | −1.12 |
| 1.50 | −1.20 | −1.20 |
| 1.60 | −1.28 | −1.28 |
| 1.70 | −1.32 | −1.31 |
| 1.80 | −0.04 | 0.38 |
| 1.90 | 5.35 | 4.96 |
| 2.00 | 0.03 | −0.20 |
| 2.10 | 0.44 | −0.24 |
| 2.20 | −0.11 | −0.64 |
| 2.30 | −1.50 | −1.51 |
| 2.40 | −1.71 | −1.26 |
| 2.50 | −1.40 | −0.01 |
| 2.60 | −0.81 | 1.97 |
| 2.70 | −0.50 | 2.64 |
| 2.80 | −0.66 | 1.61 |
| 2.90 | −0.65 | 0.65 |
| 3.00 | −0.95 | −0.05 |
| 3.10 | −1.48 | −0.71 |
| 3.20 | −1.60 | −1.04 |
| 3.30 | −1.57 | −1.13 |
| 3.40 | −1.38 | −0.98 |
| 3.50 | −1.02 | −0.75 |
| 3.60 | −0.49 | −0.56 |
| 3.70 | 0.42 | −0.05 |
| 3.80 | 0.48 | −0.16 |
| 3.90 | −0.28 | −0.79 |
| 4.00 | −0.33 | −0.78 |
| 4.10 | 0.01 | −0.32 |
| 4.20 | 0.52 | 0.14 |
| 4.30 | 1.09 | 0.36 |
| 4.40 | 1.76 | 0.53 |
| 4.50 | 2.50 | 0.77 |
| 4.60 | 3.14 | 1.22 |
| 4.70 | 3.41 | 1.65 |
| 4.80 | 2.80 | 1.60 |
| 4.90 | 1.56 | 1.08 |
| 5.00 | 0.50 | 0.52 |
| 5.10 | −0.09 | 0.20 |
| 5.20 | −0.40 | 0.05 |
| 5.30 | −0.60 | −0.12 |
| 5.40 | −0.69 | −0.34 |
| 5.50 | −0.50 | −0.41 |
| 5.60 | −0.11 | −0.25 |
| 5.70 | −0.13 | −0.23 |
| 5.80 | −0.53 | −0.27 |
| 5.90 | −0.85 | −0.25 |
| 6.00 | −0.96 | −0.30 |
| 6.10 | −0.97 | −0.46 |
| 6.20 | −1.02 | −0.60 |
| 6.30 | −1.13 | −0.66 |
| 6.40 | −1.24 | −0.67 |
| 6.50 | −1.27 | −0.61 |
| 6.60 | −1.08 | −0.42 |
| 6.70 | −0.56 | −0.14 |
| 6.80 | 0.10 | 0.16 |
| 6.90 | 0.40 | 0.32 |
| 7.00 | 0.19 | 0.31 |
| 7.10 | −0.10 | 0.25 |
| 7.20 | −0.15 | 0.24 |
| 7.30 | −0.03 | 0.20 |
| 7.40 | 0.03 | 0.07 |
| 7.50 | 0.10 | −0.05 |
| 7.60 | 0.16 | −0.13 |
| 7.70 | 0.18 | −0.18 |
| 7.80 | 0.25 | −0.20 |
| 7.90 | 0.41 | −0.18 |
| 8.00 | 0.58 | −0.05 |

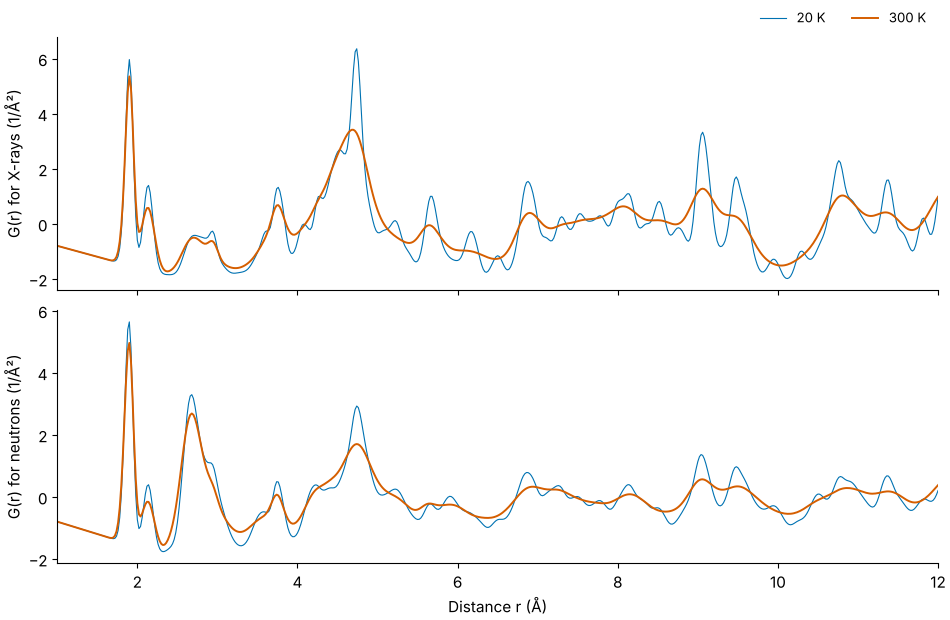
The reduced pair distribution function of S69 at 20 and 300 K, weighted for X-rays and for neutrons. The peaks' widths come from harmonic vibration alone, with no instrument's blur.

#### Kinetic energies and isotopes

An atom's kinetic energy K is half of its share of every mode's energy, and its mean force constant is its mass times its mean square angular frequency. K exceeds the classical 3kT/2 by an amount that, when hot, goes as the force constant over the mass, so among one element's sites the stiffest draws the heavy isotopes most. Modes too soft to count elsewhere are given their classical energy here. For a nominal isotope one unit heavier than the element's mean mass m, whether or not it has one, ln β = (K/kT − 3/2)/(m + 1), to first order in the mass. For the first site below at 300 K that is (47.350/25.852 − 1.5)/(19.00 + 1) = 16.58×10⁻³. Between two phases at equilibrium the difference of their 1000 ln β is the vibrational part of the fractionation, per thousand. In the heaviest elements the nucleus's size matters more.

| Element | Atoms | Nearest neighbour (Å) | K at 20 K (meV) | K at 300 K | K at 600 K | Force constant (N/m) | 1000 ln β at 300 K | At 600 K |
| --- | --- | --- | --- | --- | --- | --- | --- | --- |
| F | 1 | 1.902 | 26.682 | 47.350 | 82.186 | 144 | 16.58 | 4.48 |
| F | 1 | 1.918 | 26.048 | 46.726 | 81.820 | 132 | 15.37 | 4.12 |
| F | 1 | 2.117 | 23.439 | 44.530 | 80.550 | 91 | 11.12 | 2.90 |
| F | 1 | 1.877 | 28.487 | 46.777 | 81.768 | 129 | 15.47 | 4.07 |
| F | 1 | 1.858 | 28.103 | 46.654 | 81.705 | 127 | 15.23 | 4.01 |
| F | 1 | 1.879 | 29.445 | 47.138 | 81.951 | 135 | 16.17 | 4.25 |
| F | 1 | 1.901 | 32.945 | 48.956 | 82.941 | 166 | 19.69 | 5.21 |
| F | 1 | 1.908 | 32.409 | 48.666 | 82.781 | 161 | 19.13 | 5.05 |
| F | 1 | 1.868 | 29.663 | 48.379 | 82.744 | 161 | 18.57 | 5.02 |
| F | 1 | 1.855 | 26.126 | 46.218 | 81.509 | 122 | 14.39 | 3.82 |
| F | 1 | 1.901 | 27.607 | 47.567 | 82.299 | 147 | 17.00 | 4.59 |
| F | 1 | 2.100 | 23.077 | 44.425 | 80.497 | 90 | 10.92 | 2.84 |
| F | 1 | 1.924 | 25.613 | 46.487 | 81.681 | 127 | 14.91 | 3.99 |
| F | 1 | 1.874 | 27.979 | 46.746 | 81.768 | 129 | 15.41 | 4.07 |
| F | 1 | 1.909 | 27.165 | 47.225 | 82.093 | 140 | 16.34 | 4.39 |
| F | 1 | 1.920 | 26.284 | 46.888 | 81.904 | 134 | 15.69 | 4.21 |
| F | 1 | 1.861 | 28.739 | 47.051 | 81.925 | 134 | 16.00 | 4.23 |
| F | 1 | 1.909 | 27.295 | 47.247 | 82.106 | 141 | 16.38 | 4.40 |
| F | 1 | 1.894 | 28.002 | 47.935 | 82.515 | 154 | 17.71 | 4.80 |
| F | 1 | 1.916 | 25.456 | 46.644 | 81.783 | 131 | 15.21 | 4.09 |
| F | 1 | 1.917 | 25.433 | 46.577 | 81.743 | 129 | 15.09 | 4.05 |
| F | 1 | 1.901 | 26.828 | 47.357 | 82.187 | 144 | 16.59 | 4.48 |
| F | 1 | 1.920 | 26.680 | 46.921 | 81.917 | 135 | 15.75 | 4.22 |
| F | 1 | 2.117 | 21.041 | 43.897 | 80.229 | 82 | 9.90 | 2.59 |
| F | 1 | 1.867 | 27.857 | 46.695 | 81.739 | 129 | 15.31 | 4.05 |
| F | 1 | 1.861 | 26.731 | 46.279 | 81.526 | 122 | 14.51 | 3.84 |
| F | 1 | 1.887 | 28.447 | 46.688 | 81.708 | 127 | 15.30 | 4.02 |
| F | 1 | 1.891 | 32.989 | 49.011 | 82.973 | 167 | 19.79 | 5.24 |
| F | 1 | 1.904 | 32.826 | 48.895 | 82.907 | 165 | 19.57 | 5.17 |
| F | 1 | 1.866 | 29.914 | 48.493 | 82.811 | 163 | 18.79 | 5.08 |
| F | 1 | 1.869 | 28.719 | 47.099 | 81.959 | 135 | 16.09 | 4.26 |
| F | 1 | 1.911 | 26.247 | 46.891 | 81.917 | 135 | 15.69 | 4.22 |
| F | 1 | 1.904 | 27.614 | 47.627 | 82.327 | 148 | 17.12 | 4.61 |
| F | 1 | 2.122 | 22.875 | 44.358 | 80.462 | 89 | 10.79 | 2.81 |
| F | 1 | 1.864 | 28.298 | 46.807 | 81.794 | 130 | 15.53 | 4.10 |
| F | 1 | 1.904 | 27.378 | 47.409 | 82.207 | 144 | 16.70 | 4.50 |
| F | 1 | 1.915 | 26.090 | 46.901 | 81.921 | 135 | 15.71 | 4.22 |
| F | 1 | 1.880 | 28.789 | 46.959 | 81.866 | 132 | 15.82 | 4.17 |
| F | 1 | 1.906 | 27.461 | 47.352 | 82.168 | 143 | 16.58 | 4.46 |
| F | 1 | 1.903 | 27.725 | 47.552 | 82.284 | 147 | 16.97 | 4.57 |
| F | 1 | 1.909 | 26.539 | 47.052 | 82.004 | 138 | 16.00 | 4.30 |
| F | 1 | 1.918 | 25.748 | 46.649 | 81.779 | 131 | 15.23 | 4.08 |
| Ga | 1 | 1.858 | 24.533 | 45.205 | 80.928 | 379 | 3.52 | 0.92 |
| Ga | 1 | 1.855 | 24.852 | 45.289 | 80.972 | 384 | 3.56 | 0.93 |
| Ga | 1 | 1.861 | 24.653 | 45.204 | 80.927 | 379 | 3.51 | 0.92 |
| Ga | 1 | 1.864 | 24.693 | 45.267 | 80.961 | 383 | 3.55 | 0.93 |
| Sb | 1 | 1.901 | 14.837 | 42.217 | 79.387 | 362 | 1.08 | 0.29 |
| Sb | 1 | 1.917 | 14.493 | 42.054 | 79.293 | 343 | 1.03 | 0.27 |
| Sb | 1 | 1.909 | 14.983 | 42.213 | 79.381 | 360 | 1.08 | 0.29 |
| Sb | 1 | 1.894 | 14.637 | 42.255 | 79.415 | 368 | 1.10 | 0.29 |
| Sb | 1 | 1.902 | 14.386 | 42.164 | 79.362 | 357 | 1.07 | 0.28 |
| Sb | 1 | 1.911 | 14.634 | 42.151 | 79.348 | 354 | 1.06 | 0.28 |
| Sb | 1 | 1.904 | 14.794 | 42.210 | 79.383 | 361 | 1.08 | 0.29 |
| Sb | 1 | 1.904 | 14.765 | 42.260 | 79.411 | 367 | 1.10 | 0.29 |
| Sb | 1 | 1.903 | 14.486 | 42.201 | 79.384 | 362 | 1.08 | 0.29 |
| Sb | 1 | 1.901 | 14.474 | 42.172 | 79.367 | 358 | 1.07 | 0.29 |

### Limits

As a test, six supercells were drawn from the harmonic phonons' own distribution of displacements, with zero-point motion. This is the rms force that the harmonic constants miss in them, as a share of the whole, at the first of 100, 300 and 600 K where it passes 40%. The test's supercell is smaller than the phonons', and has harmonic constants of its own. A large share need not shift an element's mean frequency much.

| T (K) | All atoms of S69 | F | Ga | Sb |
| --- | --- | --- | --- | --- |
| 300 | 38% | 37% | 31% | 42% |
| 600 | 52% | 52% | 41% | 57% |

The motion is harmonic, so the peaks are symmetric. These values have no error bar of their own. For these phonons DFT's structure of S69 was relaxed afresh in the learned potential, which changed it by 2.2% in volume and up to 0.31 Å in an atom's place. The phonons are those of the result, which can differ from the search's structure too. With the force constants interpolated between the supercell's own wave vectors, S69 has imaginary modes down to 0.65i THz, which are left out of any sum that meets them. At q = (−1/6, 0, 1/6) in the conventional cell's reciprocal axes, interpolation gives 0.65i THz, and a supercell that holds that wave vector gives 0.42 THz. So that mode is an artefact of the interpolation. False softness tends to overstate the atoms' thermal motion, and makes other values that hang on the lowest modes less sure. In S69 52% of the rms force at 600 K isn't harmonic, so its values at that temperature and above are rough. For Sb in S69 42% of the rms force isn't harmonic at 300 K, so that element's motion is rough from there. No separate long-range electric term is added to the phonons, so the splitting of longitudinal from transverse optical modes is missing at Γ and rough near it.
